# Simulated properties of Ba5VSe4N2, polymorph S8 (part 1 of 3)

The nominal charges in Ba5VSe4N2 are Ba +2, V +4, Se -2 and N -3. A structure search gave the polymorphs and their orderings their names. “The learned potential” is the interatomic potential of that search. PET-MAD and PET-OMat are open learned potentials, and are named wherever they're used. Our DFT code, like VASP, is a plane-wave DFT code. These logs supplement a report on the compound, whose other calculations supply the inputs that aren't derived here.

S8, an ordered state, as relaxed in r²SCAN+rVV10 with no U, in fractional coordinates:
P1; a 9.252, b 9.255, c 17.739, α 103.4, β 103.7, γ 90.0
Ba 0.317 0.903 0.652
Ba 0.153 0.732 0.832
Ba 0.489 0.074 0.052
Ba 0.664 0.241 0.263
Ba 0.975 0.061 0.436
Ba 0.316 0.401 0.646
Ba 0.655 0.739 0.844
Ba 0.505 0.582 0.045
Ba 0.634 0.810 0.262
Ba 0.481 0.069 0.463
Ba 0.818 0.402 0.649
Ba 0.661 0.241 0.851
Ba 0.004 0.589 0.049
Ba 0.146 0.687 0.276
Ba 0.475 0.557 0.438
Ba 0.818 0.900 0.646
Ba 0.158 0.242 0.848
Ba 0.000 0.058 0.037
Ba 0.146 0.238 0.256
Ba 0.969 0.556 0.436
V 0.406 0.503 0.197
V 0.806 0.506 0.194
V 0.910 0.896 0.188
V 0.292 0.875 0.163
Se 0.908 0.491 0.849
Se 0.067 0.153 0.649
Se 0.762 0.324 0.053
Se 0.233 0.822 0.460
Se 0.907 0.988 0.843
Se 0.569 0.153 0.652
Se 0.250 0.333 0.062
Se 0.231 0.310 0.449
Se 0.408 0.994 0.851
Se 0.566 0.651 0.646
Se 0.241 0.813 0.015
Se 0.726 0.310 0.453
Se 0.409 0.486 0.845
Se 0.063 0.646 0.638
Se 0.741 0.838 0.038
Se 0.726 0.819 0.450
N 0.352 0.461 0.277
N 0.345 0.688 0.181
N 0.605 0.495 0.200
N 0.931 0.447 0.270
N 0.861 0.687 0.187
N 0.865 0.022 0.267
N 0.103 0.921 0.180
N 0.438 0.010 0.197
Ba has 4 to 7 Se/N at 2.71–3.57 Å (uncounted ones from 3.35); V has 4 Se/N at 1.73–2.68 Å.
By those neighbours, the Ba polyhedra share corners and edges with one another and form a three-dimensional network; the V polyhedra share corners with one another and form chains. All the bonds between cations and anions together form a three-dimensional network.

A calculation below may use another cell or other axes, or relax the structure again.

## Magnetism of Ba5VSe4N2, polymorph S8

These runs look for the magnetic ground state. They fix a Hubbard U, try several fillings of the open shells, and go on to compare spin orders where there are any to compare.

Starting structure, polymorph S8, as r²SCAN+rVV10 relaxed it
atoms  volume (Å³ an atom)
48     29.856

Our DFT code, linear response in r²SCAN+U, polymorph S8, in a first state, with U in = V 4.0 eV, cell repeated 1×1×1
Crystal: 48 atoms, lattice volume = 1433.083 Å³
V (atom 8 and its equivalents): n₀ = 3.5818, χ₀ = -0.5853 eV⁻¹, χ = -0.1509 eV⁻¹, U = 4.905 eV
V (atom 9 and its equivalents): n₀ = 3.5520, χ₀ = -0.5520 eV⁻¹, χ = -0.1504 eV⁻¹, U = 4.834 eV
V (atom 10 and its equivalents): n₀ = 3.5788, χ₀ = -0.5420 eV⁻¹, χ = -0.1490 eV⁻¹, U = 4.853 eV
V (atom 11 and its equivalents): n₀ = 3.5866, χ₀ = -0.6050 eV⁻¹, χ = -0.1501 eV⁻¹, U = 4.989 eV

Our DFT code, linear response in r²SCAN+U, polymorph S8, in the lowest state of the search below, with U in = V 4.9 eV, cell repeated 1×1×1
Crystal: 48 atoms, lattice volume = 1433.083 Å³
V (atom 8 and its equivalents): n₀ = 3.5565, χ₀ = -0.5502 eV⁻¹, χ = -0.1493 eV⁻¹, U = 4.870 eV
V (atom 9 and its equivalents): n₀ = 3.5220, χ₀ = -0.5285 eV⁻¹, χ = -0.1493 eV⁻¹, U = 4.804 eV
V (atom 10 and its equivalents): n₀ = 3.5525, χ₀ = -0.5089 eV⁻¹, χ = -0.1472 eV⁻¹, U = 4.819 eV
V (atom 11 and its equivalents): n₀ = 3.5610, χ₀ = -0.5679 eV⁻¹, χ = -0.1486 eV⁻¹, U = 4.956 eV

U by element, polymorph S8. The U used comes from the state before the last search, as the mean over that element's sites, and the last column is how far it moves when recalculated in that search's lowest state
element  U used (eV)  from             change (eV)
V        4.9          linear response  -0.04

Occupation-matrix control in r²SCAN+U, polymorph S8, V with 1 electrons: 5 of 5 starts converged, and the lowest 5 end within 1 meV an ion of each other
above lowest (eV an ion)  gap (eV)  moments (μB)
0.0000                    0.99      N |m| 0.14 to 0.31 V |m| 0.80 to 1.10

Our DFT code, U-ramping in r²SCAN+U, polymorph S8 (some columns)
ramp step   1: up U = 0.0000 eV  F+E_penalty+E_count = -221777.11958983 eV  (n_scf = 29, accepted)
ramp step   2: up U = 0.2500 eV  F+E_penalty+E_count = -221776.08321576 eV  (n_scf = 14, accepted)
ramp step   3: up U = 0.5000 eV  F+E_penalty+E_count = -221775.05397320 eV  (n_scf = 14, accepted)
ramp step   4: up U = 1.0000 eV  F+E_penalty+E_count = -221773.01738129 eV  (n_scf = 16, accepted)
ramp step   5: up U = 1.5000 eV  F+E_penalty+E_count = -221771.01104890 eV  (n_scf = 17, accepted)
ramp step   6: up U = 2.2500 eV  F+E_penalty+E_count = -221768.06091127 eV  (n_scf = 19, accepted)
ramp step   7: up U = 3.0000 eV  F+E_penalty+E_count = -221765.18395993 eV  (n_scf = 22, accepted)
ramp step   8: up U = 3.7500 eV  F+E_penalty+E_count = -221762.37923546 eV  (n_scf = 22, accepted)
ramp step   9: up U = 4.5000 eV  F+E_penalty+E_count = -221759.64426953 eV  (n_scf = 22, accepted)
ramp step  10: up U = 4.9000 eV  F+E_penalty+E_count = -221758.21409497 eV  (n_scf = 25, accepted)

The routes to the ground state at that U, polymorph S8. Each is named for its start, which the run is free to leave. The fillings tried have the nominal charge's count of electrons, or one within an electron of it. Where none of them beat the state that the search began with, an element's lowest filling is that state's
route                          E (eV)         gap (eV)  moments (μB)
lowest of all                  -221758.21409  0.994     N -0.17,-0.28,-0.25,-0.14,-0.16,-0.20,-0.31,-0.18 V +0.93,+0.80,+1.10,+0.94
each element's lowest filling  -221758.21409  0.994     N -0.17,-0.28,-0.25,-0.14,-0.16,-0.20,-0.31,-0.18 V +0.93,+0.80,+1.09,+0.93
Our code's search              -221758.21409  0.994     N -0.17,-0.28,-0.25,-0.14,-0.16,-0.20,-0.31,-0.19 V +0.93,+0.80,+1.10,+0.94
U-ramping                      -221758.21409  0.994     N -0.17,-0.28,-0.25,-0.14,-0.16,-0.20,-0.31,-0.18 V +0.93,+0.80,+1.10,+0.94

The state that goes on, after relaxation of the cell and atoms in r²SCAN+U+D4, polymorph S8
state      atoms  volume (Å³ an atom)  space group  E (eV)         gap (eV)  moments (μB)
filling 1  48     30.319               P1           -221762.62683  1.357     N -0.20,-0.20,-0.26,-0.17,-0.18,-0.21,-0.26,-0.20 V +1.04,+0.89,+1.04,+0.92

The primitive cell to which the supercells and wavevectors below refer, and its spins, polymorph S8
a =   0.0026  -9.3099   0.0247  (Å; length 9.310)
b =  -9.2797   0.0052  -0.0172  (Å; length 9.280)
c =  -4.1881  -4.2126 -16.8418  (Å; length 17.859)
element  fractional position   moment (μB)
V        0.5901 0.5048 0.2004  +1.03
V        0.1860 0.4994 0.1941  +0.89
V        0.0853 0.1018 0.1890  +1.04
V        0.6984 0.1234 0.1633  +0.92

Collinear spin orders in r²SCAN+U, polymorph S8: the lowest 14 of 26, each against parallel spins in its own supercell (rows of the matrix on the primitive cell)
supercell    spins     above parallel (meV a primitive cell)  gap (eV)
100/011/002  uuuudddd  2.021                                  1.43
101/011/002  uududdud  47.442                                 1.41
101/010/002  uududdud  47.443                                 1.39
101/011/002  uuuddddu  63.133                                 1.49
101/010/002  uuuddddu  63.683                                 1.46
100/011/002  uudddduu  108.246                                1.58
101/011/002  udduduud  109.284                                1.45
101/010/002  uuuudddd  109.555                                1.35
101/011/002  uuuudddd  109.916                                1.39
100/010/001  uudd      110.516                                1.55
100/010/001  uduu      152.537                                1.40
100/010/001  uudu      153.299                                1.32
100/010/001  uuud      162.259                                1.46
100/010/001  uddd      164.676                                1.45

The order that is called the lowest from here on, polymorph S8
uuuu in 100/010/001

Our DFT code, HSE06, polymorph S8, the lowest order, run in supercell 100/011/002
Crystal: 96 atoms, lattice volume = 2910.638 Å³
Magnetization: 8.0000 μB (552.0000 up, 544.0000 down)
Absolute magnetization: 12.7765 μB (∫|ρ↑−ρ↓|, with the PAW one-centre terms)
E sigma→0 (E₀):  -442830.408225 eV

Our DFT code, HSE06, polymorph S8, a rival (uuuudddd in 100/011/002), run in supercell 100/011/002
Crystal: 96 atoms, lattice volume = 2910.638 Å³
Magnetization: 0.0000 μB (548.0000 up, 548.0000 down)
Absolute magnetization: 12.7378 μB (∫|ρ↑−ρ↓|, with the PAW one-centre terms)
E sigma→0 (E₀):  -442830.407417 eV

That rival above the lowest order, polymorph S8. It is the closest among the orders that fit one supercell with the lowest, kept their moments before the hybrid and differ from it in the fitted pairs' alignments. The hybrid's difference is rounded to a hundredth of a meV
functional  meV a primitive cell
r²SCAN+U    2.021
HSE06       0.400

The lowest order after its own relaxation in r²SCAN+U+D4, polymorph S8
state         atoms  volume (Å³ an atom)  space group  E (eV)         gap (eV)  moments (μB)
lowest order  48     30.319               P1           -221762.62683  1.357     N -0.20,-0.20,-0.26,-0.17,-0.18,-0.21,-0.26,-0.20 V +1.04,+0.89,+1.04,+0.92



Our DFT code, the lowest of the runs with spin–orbit coupling, polymorph S8. Fully relativistic potentials give this energy a zero of its own.
r²SCAN+U gives a shell that isn't half full too little orbital moment, in an f shell by several times, so its orbital and total moments here are unreliable
Magnetization: |M| = 3.9991 μB,  M = (+0.4528, +3.2256, -2.3202) μB
E sigma→0 (E₀):  -221434.112320 eV
--- Hubbard shell moments (per corrected site; Tr N in electrons; μ in μ_B) ---
  shell 0 (V): Tr N=3.4916  μ_S=(+0.1821, +1.2986, -0.9322)  μ_L=(+0.0009, -0.0175, +0.0081)  μ=(+0.1830, +1.2811, -0.9241)
  shell 1 (V): Tr N=3.4771  μ_S=(+0.1559, +1.1046, -0.7955)  μ_L=(+0.0028, -0.0213, +0.0170)  μ=(+0.1587, +1.0832, -0.7785)
  shell 2 (V): Tr N=3.4955  μ_S=(+0.1831, +1.3078, -0.9396)  μ_L=(-0.0079, -0.0148, +0.0095)  μ=(+0.1751, +1.2930, -0.9301)
  shell 3 (V): Tr N=3.4979  μ_S=(+0.1624, +1.1569, -0.8326)  μ_L=(-0.0067, -0.0210, +0.0121)  μ=(+0.1557, +1.1359, -0.8205)

Our DFT code, high-frequency dielectric response in HSE06, polymorph S8
The run left the spins that it started with, so it sets no share of exact exchange, and the final method is HSE06+D4.

On the structure relaxed in HSE06+D4, polymorph S8 (48 atoms, P1, 29.352 Å³ an atom). The gaps are between the points of a coarse k-mesh, and so are upper limits
method and order        E (eV)         gap (eV)  net moment (μB)  moments (μB)
HSE06+D4, lowest order  -221426.33759  0.909     4.0              N -0.08,-0.10,-0.12,-0.06,-0.08,-0.09,-0.14,-0.08 V +0.72,+0.61,+0.76,+0.60

The lowest order's own cell after that relaxation, and its moments over 0.3 μB, polymorph S8
a =   0.0001  -9.2147   0.0346  (Å; length 9.215)
b =  -9.1831   0.0027  -0.0087  (Å; length 9.183)
c =  -4.1306  -4.1522 -16.6380  (Å; length 17.639)
element  fractional position   moment (μB)
V        0.5887 0.5029 0.1994  +0.72
V        0.1883 0.4965 0.1941  +0.61
V        0.0851 0.1035 0.1887  +0.76
V        0.7023 0.1272 0.1627  +0.60

### Limits

An order is the lowest only among the collinear ones that were tried, and on the one state of the open shells that they started from. Any temperature is for classical spins with fitted couplings. For an open f shell that isn't half filled, those leave out the shell's large anisotropy, and the temperature is no prediction.

## The Hubbard U of Ba5VSe4N2, polymorph S8

Semilocal functionals spread the electrons of a partly filled d or f shell too far, because each electron partly repels itself. DFT+U adds a penalty on fractional occupations of that shell, and its strength U has to come from somewhere. Here it is calculated in two ways, in VASP 6.6.1 with r²SCAN.

The structure is polymorph S8. These are its lattice vectors in Å, and its atoms with their fractional coordinates:

```
   9.2548   -0.0031   -0.0122
  -0.0006    9.2518   -0.0062
   4.1247    4.2203   16.7286
1 N 0.4611 0.3522 0.7227
2 N 0.6880 0.3454 0.8191
3 N 0.4949 0.6051 0.8000
4 N 0.4472 0.9310 0.7303
5 N 0.6870 0.8605 0.8134
6 N 0.0216 0.8647 0.7330
7 N 0.9214 0.1031 0.8201
8 N 0.0099 0.4384 0.8030
9 V 0.5027 0.4059 0.8027
10 V 0.5057 0.8057 0.8058
11 V 0.8960 0.9102 0.8121
12 V 0.8753 0.2924 0.8370
13 Se 0.4905 0.9078 0.1509
14 Se 0.1532 0.0673 0.3514
15 Se 0.3241 0.7616 0.9467
16 Se 0.8217 0.2329 0.5397
17 Se 0.9882 0.9075 0.1568
18 Se 0.1532 0.5694 0.3479
19 Se 0.3329 0.2502 0.9384
20 Se 0.3103 0.2307 0.5506
21 Se 0.9938 0.4075 0.1491
22 Se 0.6508 0.5664 0.3538
23 Se 0.8126 0.2408 0.9851
24 Se 0.3101 0.7260 0.5475
25 Se 0.4860 0.4091 0.1547
26 Se 0.6459 0.0626 0.3621
27 Se 0.8379 0.7412 0.9618
28 Se 0.8188 0.7259 0.5501
29 Ba 0.9031 0.3173 0.3480
30 Ba 0.7316 0.1528 0.1678
31 Ba 0.0744 0.4891 0.9479
32 Ba 0.2408 0.6644 0.7367
33 Ba 0.0613 0.9750 0.5638
34 Ba 0.4012 0.3157 0.3537
35 Ba 0.7394 0.6553 0.1561
36 Ba 0.5820 0.5055 0.9555
37 Ba 0.8101 0.6336 0.7376
38 Ba 0.0694 0.4806 0.5372
39 Ba 0.4023 0.8184 0.3509
40 Ba 0.2408 0.6607 0.1487
41 Ba 0.5888 0.0042 0.9506
42 Ba 0.6866 0.1458 0.7244
43 Ba 0.5568 0.4748 0.5616
44 Ba 0.9000 0.8181 0.3544
45 Ba 0.2421 0.1585 0.1516
46 Ba 0.0583 0.0001 0.9634
47 Ba 0.2380 0.1462 0.7440
48 Ba 0.5555 0.9693 0.5644
```

### The U that matches a hybrid functional

A hybrid functional removes part of the same self-interaction error as a U does, with no parameter for each element. So one way to fix U is to ask at which value r²SCAN+U leaves the same moment on the open shell as HSE06 does. That moment measures how far the shell's electrons are shared with its neighbours. All these runs have the cell of 48 atoms, a 2×2×1 k-mesh and a cutoff of 500 eV, so that they can be compared directly. The U has Dudarev's form, in which it stands for U − J. Every run starts from the orbitals at U = 4 eV, directly or through its neighbours in U, and is restarted if it doesn't settle, sometimes from free atoms. The inputs shown are excerpts, and the cycles shown are the last start's last. HSE06 has PRECFOCK = Fast. In the tables of moments, ion 9 is V, ion 10 is V, ion 11 is V, ion 12 is V.

#### r²SCAN+U at U = 0 eV

```
DAV:   9    -0.101335948618E+04   -0.58378E-04   -0.39070E-04  4216   0.107E-01    0.347E-02
DAV:  10    -0.101335951441E+04   -0.28225E-04   -0.13477E-04  3160   0.846E-02
   1 F= -.10133595E+04 E0= -.10133528E+04  d E =-.134259E-01  mag=     3.9582

 magnetization (x)
# of ion       s       p       d       f       tot
    9        0.005   0.012   0.745  -0.001   0.761
   10        0.005   0.010   0.638  -0.001   0.653
   11        0.010   0.013   1.028  -0.001   1.051
   12        0.005   0.011   0.805  -0.001   0.821
```

| Spin | Highest filled level (eV) | Lowest empty level (eV) |
| --- | --- | --- |
| 1 | 5.0739 | 5.2523 |
| 2 | 3.2458 | 5.2665 |

The gap is 5.2523 − (5.0739) = 0.1784 eV.

#### r²SCAN+U at U = 2 eV

```
DAV:  12    -0.100646273716E+04   -0.11940E-03   -0.66978E-04  4392   0.103E-01    0.267E-02
DAV:  13    -0.100646276990E+04   -0.32743E-04   -0.34270E-04  3512   0.963E-02
   1 F= -.10064628E+04 E0= -.10064620E+04  d E =-.147549E-02  mag=     3.9969

 magnetization (x)
# of ion       s       p       d       f       tot
    9        0.006   0.012   0.855  -0.001   0.872
   10        0.006   0.010   0.747  -0.001   0.763
   11        0.011   0.013   1.121  -0.001   1.144
   12        0.006   0.012   0.895  -0.001   0.912
```

| Spin | Highest filled level (eV) | Lowest empty level (eV) |
| --- | --- | --- |
| 1 | 4.9085 | 5.2487 |
| 2 | 3.3008 | 5.2571 |

The gap is 5.2487 − (4.9085) = 0.3402 eV.

#### r²SCAN+U at U = 4 eV

```
ENCUT = 500
LASPH = True
LMAXMIX = 6
EDIFF = 4.8e-05
ISMEAR = 0
SIGMA = 0.1
ISPIN = 2
LDAU = True
LDAUTYPE = 2
LDAUL = -1 2 -1 -1
LDAUU = 0 4 0 0
LDAUJ = 0 0 0 0
METAGGA = R2SCAN
ISTART = 0
ICHARG = 2
```

```
DAV:  28    -0.999958610059E+03   -0.94434E-04   -0.74776E-04  4920   0.116E-01    0.309E-02
DAV:  29    -0.999958640681E+03   -0.30622E-04   -0.21566E-04  3376   0.894E-02
   1 F= -.99995864E+03 E0= -.99995864E+03  d E =-.735445E-06  mag=     3.9998

 magnetization (x)
# of ion       s       p       d       f       tot
    9        0.007   0.011   0.973  -0.001   0.990
   10        0.007   0.010   0.864  -0.001   0.880
   11        0.010   0.012   1.117  -0.001   1.139
   12        0.006   0.011   0.946  -0.001   0.963
```

| Spin | Highest filled level (eV) | Lowest empty level (eV) |
| --- | --- | --- |
| 1 | 4.6100 | 5.2520 |
| 2 | 3.3652 | 5.2584 |

The gap is 5.2520 − (4.6100) = 0.6420 eV.

#### r²SCAN+U at U = 6 eV

```
DAV:  22    -0.993923362638E+03   -0.50101E-04   -0.36434E-04  4096   0.739E-02    0.131E-02
DAV:  23    -0.993923390114E+03   -0.27475E-04   -0.20993E-04  3320   0.660E-02
   1 F= -.99392339E+03 E0= -.99392339E+03  d E =-.196676E-10  mag=     4.0000

 magnetization (x)
# of ion       s       p       d       f       tot
    9        0.007   0.009   1.029  -0.001   1.045
   10        0.007   0.009   0.947  -0.001   0.962
   11        0.010   0.010   1.105  -0.001   1.124
   12        0.006   0.010   1.009  -0.001   1.024
```

| Spin | Highest filled level (eV) | Lowest empty level (eV) |
| --- | --- | --- |
| 1 | 4.2773 | 5.2579 |
| 2 | 3.4185 | 5.2636 |

The gap is 5.2579 − (4.2773) = 0.9806 eV.

#### r²SCAN+U at U = 8 eV

```
DAV:  24    -0.988269169042E+03   -0.11154E-03   -0.93833E-04  3984   0.126E-01    0.186E-02
DAV:  25    -0.988269176037E+03   -0.69951E-05   -0.11395E-04  3352   0.573E-02
   1 F= -.98826918E+03 E0= -.98826918E+03  d E =-.142784E-17  mag=     4.0000

 magnetization (x)
# of ion       s       p       d       f       tot
    9        0.007   0.008   1.074  -0.001   1.087
   10        0.008   0.008   1.012  -0.001   1.027
   11        0.009   0.009   1.130  -0.001   1.148
   12        0.005   0.008   1.066  -0.001   1.079
```

| Spin | Highest filled level (eV) | Lowest empty level (eV) |
| --- | --- | --- |
| 1 | 4.0223 | 5.2658 |
| 2 | 3.4484 | 5.2712 |

The gap is 5.2658 − (4.0223) = 1.2435 eV.

#### r²SCAN+U at U = 10 eV

```
DAV:  18    -0.982935855172E+03   -0.16866E-03   -0.84703E-04  4368   0.962E-02    0.297E-02
DAV:  19    -0.982935808408E+03    0.46765E-04   -0.10737E-04  3112   0.802E-02
   1 F= -.98293581E+03 E0= -.98293581E+03  d E =-.524320E-18  mag=     4.0000

 magnetization (x)
# of ion       s       p       d       f       tot
    9        0.007   0.006   1.128  -0.001   1.140
   10        0.008   0.007   1.078  -0.001   1.092
   11        0.009   0.007   1.191  -0.001   1.206
   12        0.005   0.006   1.128  -0.001   1.139
```

| Spin | Highest filled level (eV) | Lowest empty level (eV) |
| --- | --- | --- |
| 1 | 3.8589 | 5.2743 |
| 2 | 3.4606 | 5.2796 |

The gap is 5.2743 − (3.8589) = 1.4154 eV.

#### HSE06

```
ENCUT = 500
LASPH = True
LMAXMIX = 6
EDIFF = 0.000192
ISMEAR = 0
SIGMA = 0.1
ISPIN = 2
GGA = PE
LHFCALC = True
HFSCREEN = 0.20787
PRECFOCK = Fast
ISTART = 1
ICHARG = 0
```

```
DAV:  11    -0.363007250754E+03   -0.13839E-03   -0.12905E-03  3816   0.195E-01    0.407E-01
DAV:  12    -0.363007350335E+03   -0.99580E-04   -0.12453E-03  4140   0.154E-01
   1 F= -.36300735E+03 E0= -.36300735E+03  d E =-.258357E-07  mag=     4.0000

 magnetization (x)
# of ion       s       p       d       f       tot
    9        0.006   0.012   0.862  -0.001   0.879
   10        0.006   0.010   0.753  -0.001   0.768
   11        0.010   0.013   1.095  -0.001   1.116
   12        0.005   0.012   0.874  -0.001   0.890
```

| Spin | Highest filled level (eV) | Lowest empty level (eV) |
| --- | --- | --- |
| 1 | 4.6098 | 5.3509 |
| 2 | 2.8726 | 5.3604 |

The gap is 5.3509 − (4.6098) = 0.7411 eV.

#### Matching

The gap matches HSE06's at U = 4 + 2 × (0.7411 − 0.6420) / (0.9806 − 0.6420) = 4.59 eV. Between those runs, 0.1 eV of gap is worth 0.59 eV of U.

The gap reaches half of HSE06's at U = 2 + 2 × (0.3705 − 0.3402) / (0.6420 − 0.3402) = 2.20 eV.

V's mean moment is 0.8960 μB in HSE06, and 0.8040 and 0.9045 at U = 0 and 2 eV. So U = 0 + 2 × (0.8960 − 0.8040) / (0.9045 − 0.8040) = 1.83 eV. Atom by atom the same working gives 2.12, 2.10, 1.44, 1.53, and those that match have a standard deviation of 0.31 eV. The moment changes by 0.0503 μB per eV there, so its last printed digit is worth 0.02 eV. In quadrature these give ± 0.31 eV (17%), which is numerical only.

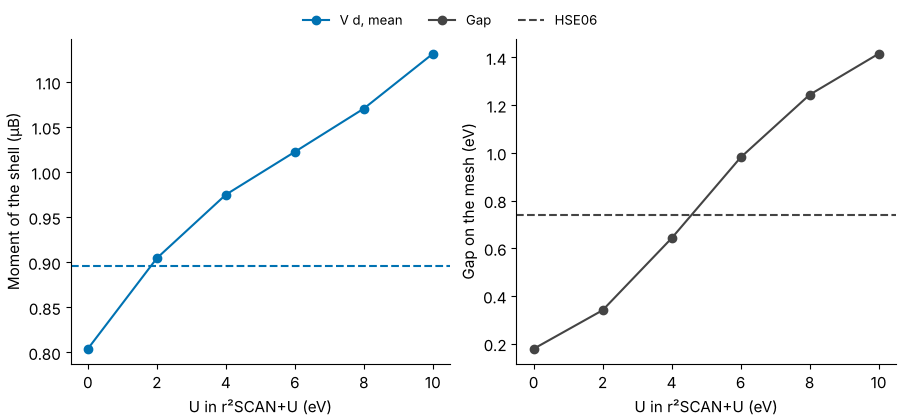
The open shell's moment (left) and the gap (right) in r²SCAN+U against U. The dashed lines are HSE06's values on the same cell and k-mesh.

### Linear response

The exact energy is straight between whole numbers of electrons, and a semilocal functional's is curved. DFT+U assumes that the same should hold for one shell. Linear response measures that curvature. The levels of one atom's shell are lowered by a small amount α, and the shell's electrons N are counted. With the density held the answer is χ₀ = dN/dα, which comes from the orbitals mixing anew, and in a metal also from their refilling. Once the density is self-consistent it is χ, which the electrons' repulsion has made smaller. Then U = 1/χ − 1/χ₀. In VASP the shift is LDAUTYPE = 3, whose LDAUU and LDAUJ lower the two spins' levels. It can't be joined with a U, so the state that answers is plain r²SCAN's. A meta-GGA's potential depends on the kinetic-energy density too, so that is held along with the density. The occupation matrices are held with them, which is why the bare count is read from the table of charges. Only the shifted atom's own answer is inverted, and not the matrix over all sites.

#### V (atom 11), in a cell of 48 atoms

The cell is the primitive one, which puts the shifted atom's nearest image 9.25 Å away, and the k-mesh is 2×2×1. The shifted atom is made a species of its own, so these outputs number the ions anew, with it as ion 1. Of the other V, ion 46 lies 5.85 Å from it, ion 47 lies 3.77 Å from it, ion 48 lies 3.67 Å from it.

The main lines of the ground state's input and its cycles, both from its last start if it needed several, the shell's occupation matrix for each spin, and the charges and moments:

```
ENCUT = 500
LASPH = True
LMAXMIX = 6
EDIFF = 9.600000000000001e-07
ISMEAR = 0
SIGMA = 0.03
ISPIN = 2
METAGGA = R2SCAN
LDAU = True
LDAUTYPE = 3
LDAUL = 2 -1 -1 -1 2
LDAUU = 0 0 0 0 0
LDAUJ = 0 0 0 0 0
ISTART = 0
ICHARG = 2
```

```
       N       E                     dE             d eps       ncg     rms          rms(c)
DAV:   1     0.548705092652E+04    0.54871E+04   -0.13872E+05  4064   0.149E+03
DAV:   2     0.463474840983E+03   -0.50236E+04   -0.48884E+04  7104   0.868E+02
DAV:   3    -0.883600661795E+03   -0.13471E+04   -0.12648E+04  7680   0.538E+02
DAV:   4    -0.114300322937E+04   -0.25940E+03   -0.25158E+03  7680   0.275E+02
DAV:   5    -0.117813002483E+04   -0.35127E+02   -0.34559E+02  7680   0.123E+02
DAV:   6    -0.118296917857E+04   -0.48392E+01   -0.47666E+01  7680   0.451E+01    0.538E+01
DAV:   7    -0.101762561395E+04    0.16534E+03   -0.13744E+02  6920   0.540E+01    0.258E+01
DAV:   8    -0.101489265229E+04    0.27330E+01   -0.73082E+01  7176   0.287E+01    0.224E+01
DAV:   9    -0.101428748596E+04    0.60517E+00   -0.13165E+01  7176   0.279E+01    0.169E+01
DAV:  10    -0.101302553294E+04    0.12620E+01   -0.15700E+01  6680   0.141E+01    0.708E+00
DAV:  11    -0.101374470009E+04   -0.71917E+00   -0.73914E+00  7072   0.167E+01    0.682E+00
DAV:  12    -0.101331090366E+04    0.43380E+00   -0.17919E+00  7264   0.940E+00    0.326E+00
DAV:  13    -0.101336405823E+04   -0.53155E-01   -0.65328E-01  6912   0.308E+00    0.132E+00
DAV:  14    -0.101336165835E+04    0.23999E-02   -0.18049E-01  7432   0.305E+00    0.798E-01
DAV:  15    -0.101335693305E+04    0.47253E-02   -0.72484E-02  7144   0.114E+00    0.474E-01
DAV:  16    -0.101335697554E+04   -0.42496E-04   -0.38679E-02  6904   0.733E-01    0.295E-01
DAV:  17    -0.101335791584E+04   -0.94030E-03   -0.14756E-02  7328   0.589E-01    0.321E-01
DAV:  18    -0.101335667823E+04    0.12376E-02   -0.34666E-03  7104   0.316E-01    0.239E-01
DAV:  19    -0.101335576013E+04    0.91810E-03   -0.52609E-03  6624   0.283E-01    0.864E-02
DAV:  20    -0.101335564157E+04    0.11856E-03   -0.26362E-03  6696   0.214E-01    0.702E-02
DAV:  21    -0.101335567507E+04   -0.33503E-04   -0.69078E-04  7024   0.103E-01    0.596E-02
DAV:  22    -0.101335566923E+04    0.58468E-05   -0.10580E-04  7144   0.497E-02    0.534E-02
DAV:  23    -0.101335564090E+04    0.28325E-04   -0.86411E-05  6664   0.543E-02    0.283E-02
DAV:  24    -0.101335563807E+04    0.28305E-05   -0.11923E-04  6640   0.427E-02    0.268E-02
DAV:  25    -0.101335563708E+04    0.99464E-06   -0.46090E-05  6624   0.307E-02    0.220E-02
DAV:  26    -0.101335563812E+04   -0.10402E-05   -0.61343E-06  4048   0.128E-02    0.190E-02
DAV:  27    -0.101335564168E+04   -0.35641E-05   -0.20901E-05  5256   0.248E-02    0.692E-03
DAV:  28    -0.101335564367E+04   -0.19861E-05   -0.37670E-06  3704   0.123E-02    0.708E-03
DAV:  29    -0.101335564455E+04   -0.87866E-06   -0.13031E-06  3072   0.109E-02
   1 F= -.10133556E+04 E0= -.10133556E+04  d E =-.630728E-05  mag=     4.0000
```

```
spin component  1
  0.3678  0.0737 -0.0227 -0.1007 -0.0101
  0.0737  0.3815  0.0490 -0.0113  0.0324
 -0.0227  0.0490  0.2350  0.0031  0.0348
 -0.1007 -0.0113  0.0031  0.5487  0.0912
 -0.0101  0.0324  0.0348  0.0912  0.2916
spin component  2
  0.1316 -0.0432 -0.0203  0.0499 -0.0018
 -0.0432  0.1507  0.0209 -0.0446 -0.0249
 -0.0203  0.0209  0.1859 -0.0357  0.0129
  0.0499 -0.0446 -0.0357  0.1296 -0.0333
 -0.0018 -0.0249  0.0129 -0.0333  0.1859
```

```
 total charge
# of ion       s       p       d       f       tot
    1        2.100   6.084   2.579   0.024  10.787
   46        2.106   6.105   2.573   0.028  10.812
   47        2.108   6.110   2.559   0.028  10.806
   48        2.103   6.105   2.564   0.026  10.799

 magnetization (x)
# of ion       s       p       d       f       tot
    1        0.011   0.013   1.033  -0.001   1.056
   46        0.006   0.012   0.751  -0.001   0.768
   47        0.005   0.010   0.639  -0.001   0.655
   48        0.006   0.011   0.813  -0.001   0.829
```

The two traces add to 1.8246 + 0.7837 = 2.6083 d electrons. The table of charges is a slightly different projection, and has 2.579. A run with the density held has this input, and a self-consistent one ICHARG = 1 in place of 11:

```
ENCUT = 500
LASPH = True
LMAXMIX = 6
EDIFF = 9.600000000000001e-07
ISMEAR = 0
SIGMA = 0.03
ISPIN = 2
METAGGA = R2SCAN
LDAU = True
LDAUTYPE = 3
LDAUL = 2 -1 -1 -1 2
LDAUU = 0.1 0.0 0.0 0.0 0.0
LDAUJ = 0.1 0.0 0.0 0.0 0.0
ISTART = 1
ICHARG = 11
```

With the density held, and LDAUU = 0 and LDAUJ = 0, which should give back the ground state:

```
DAV:   5    -0.101335564572E+04   -0.37187E-07   -0.37725E-07  2760   0.532E-03
DAV:   6    -0.101335564576E+04   -0.30643E-07   -0.30425E-07  2760   0.575E-03
   1 F= -.10133556E+04 E0= -.10133556E+04  d E =-.628697E-05  mag=     4.0000

 total charge
# of ion       s       p       d       f       tot
    1        2.100   6.084   2.579   0.024  10.787
   46        2.106   6.105   2.573   0.028  10.812
   47        2.108   6.110   2.559   0.028  10.806
   48        2.103   6.105   2.564   0.026  10.798

 magnetization (x)
# of ion       s       p       d       f       tot
    1        0.011   0.013   1.033  -0.001   1.056
   46        0.006   0.012   0.751  -0.001   0.768
   47        0.005   0.010   0.639  -0.001   0.655
   48        0.006   0.011   0.813  -0.001   0.829
```

With the density held, and LDAUU = 0.1 and LDAUJ = 0.1:

```
DAV:   5    -0.101361909617E+04   -0.52580E-06   -0.52640E-06  3072   0.130E-02
DAV:   6    -0.101361909645E+04   -0.27823E-06   -0.27762E-06  3048   0.108E-02
   1 F= -.10136191E+04 E0= -.10136191E+04  d E =-.210362E-05  mag=     4.0000

 total charge
# of ion       s       p       d       f       tot
    1        2.100   6.084   2.631   0.024  10.839
   46        2.106   6.105   2.573   0.028  10.811
   47        2.108   6.110   2.557   0.028  10.803
   48        2.103   6.105   2.558   0.026  10.792

 magnetization (x)
# of ion       s       p       d       f       tot
    1        0.011   0.013   1.056  -0.001   1.078
   46        0.006   0.012   0.750  -0.001   0.767
   47        0.005   0.010   0.638  -0.001   0.653
   48        0.006   0.011   0.807  -0.001   0.823
```

With the density held, and LDAUU = -0.1 and LDAUJ = -0.1:

```
DAV:   5    -0.101309745722E+04   -0.53815E-06   -0.53753E-06  3072   0.126E-02
DAV:   6    -0.101309745750E+04   -0.27693E-06   -0.27737E-06  3024   0.106E-02
   1 F= -.10130975E+04 E0= -.10130974E+04  d E =-.188712E-04  mag=     4.0000

 total charge
# of ion       s       p       d       f       tot
    1        2.100   6.085   2.527   0.024  10.736
   46        2.106   6.105   2.574   0.028  10.813
   47        2.108   6.110   2.562   0.028  10.808
   48        2.103   6.105   2.570   0.026  10.804

 magnetization (x)
# of ion       s       p       d       f       tot
    1        0.010   0.013   1.011  -0.001   1.033
   46        0.006   0.012   0.752  -0.001   0.768
   47        0.005   0.010   0.641  -0.001   0.656
   48        0.006   0.011   0.818  -0.001   0.834
```

Self-consistent, with LDAUU = 0.1 and LDAUJ = 0.1:

```
DAV:   9    -0.101361694919E+04    0.27488E-06   -0.81749E-07  3048   0.915E-03    0.192E-03
DAV:  10    -0.101361694936E+04   -0.17727E-06   -0.55972E-07  2976   0.655E-03
   1 F= -.10136169E+04 E0= -.10136169E+04  d E =-.524448E-05  mag=     4.0000

spin component  1
  0.3704  0.0743 -0.0226 -0.1012 -0.0102
  0.0743  0.3834  0.0493 -0.0104  0.0328
 -0.0226  0.0493  0.2359  0.0031  0.0349
 -0.1012 -0.0104  0.0031  0.5502  0.0913
 -0.0102  0.0328  0.0349  0.0913  0.2924
spin component  2
  0.1319 -0.0433 -0.0203  0.0500 -0.0018
 -0.0433  0.1511  0.0210 -0.0449 -0.0250
 -0.0203  0.0210  0.1864 -0.0358  0.0129
  0.0500 -0.0449 -0.0358  0.1301 -0.0333
 -0.0018 -0.0250  0.0129 -0.0333  0.1864
```

The traces are 1.8323 + 0.7859 = 2.6182.

Self-consistent, with LDAUU = -0.1 and LDAUJ = -0.1:

```
DAV:   9    -0.101309531621E+04    0.93794E-07   -0.83208E-07  3064   0.915E-03    0.161E-03
DAV:  10    -0.101309531610E+04    0.10472E-06   -0.55852E-07  2976   0.675E-03
   1 F= -.10130953E+04 E0= -.10130953E+04  d E =-.721637E-05  mag=     4.0000

spin component  1
  0.3652  0.0732 -0.0227 -0.1002 -0.0101
  0.0732  0.3796  0.0487 -0.0121  0.0321
 -0.0227  0.0487  0.2341  0.0031  0.0348
 -0.1002 -0.0121  0.0031  0.5471  0.0911
 -0.0101  0.0321  0.0348  0.0911  0.2908
spin component  2
  0.1314 -0.0431 -0.0202  0.0497 -0.0018
 -0.0431  0.1503  0.0209 -0.0444 -0.0249
 -0.0202  0.0209  0.1855 -0.0356  0.0129
  0.0497 -0.0444 -0.0356  0.1292 -0.0332
 -0.0018 -0.0249  0.0129 -0.0332  0.1853
```

The traces are 1.8168 + 0.7817 = 2.5985.

With the density held, and LDAUU = 0.05 and LDAUJ = 0.05:

```
DAV:   5    -0.101348671132E+04   -0.19068E-06   -0.18964E-06  2904   0.115E-02
DAV:   6    -0.101348671143E+04   -0.10982E-06   -0.11007E-06  2832   0.833E-03
   1 F= -.10134867E+04 E0= -.10134867E+04  d E =-.362647E-05  mag=     4.0000

 total charge
# of ion       s       p       d       f       tot
    1        2.100   6.084   2.605   0.024  10.813
   46        2.106   6.105   2.573   0.028  10.811
   47        2.108   6.110   2.558   0.028  10.804
   48        2.103   6.105   2.561   0.026  10.795

 magnetization (x)
# of ion       s       p       d       f       tot
    1        0.011   0.013   1.045  -0.001   1.067
   46        0.006   0.012   0.751  -0.001   0.767
   47        0.005   0.010   0.639  -0.001   0.654
   48        0.006   0.011   0.810  -0.001   0.826
```

With the density held, and LDAUU = -0.05 and LDAUJ = -0.05:

```
DAV:   5    -0.101322589509E+04   -0.20136E-06   -0.20089E-06  2928   0.117E-02
DAV:   6    -0.101322589520E+04   -0.11326E-06   -0.11407E-06  2856   0.842E-03
   1 F= -.10132259E+04 E0= -.10132259E+04  d E =-.109102E-04  mag=     4.0000

 total charge
# of ion       s       p       d       f       tot
    1        2.100   6.084   2.553   0.024  10.761
   46        2.106   6.105   2.574   0.028  10.812
   47        2.108   6.110   2.560   0.028  10.807
   48        2.103   6.105   2.567   0.026  10.801

 magnetization (x)
# of ion       s       p       d       f       tot
    1        0.011   0.013   1.022  -0.001   1.045
   46        0.006   0.012   0.751  -0.001   0.768
   47        0.005   0.010   0.640  -0.001   0.655
   48        0.006   0.011   0.815  -0.001   0.831
```

Self-consistent, with LDAUU = 0.05 and LDAUJ = 0.05:

```
DAV:   9    -0.101348617552E+04    0.63883E-07   -0.53637E-07  2880   0.656E-03    0.754E-04
DAV:  10    -0.101348617557E+04   -0.51525E-07   -0.33659E-07  2808   0.565E-03
   1 F= -.10134862E+04 E0= -.10134862E+04  d E =-.568623E-05  mag=     4.0000

spin component  1
  0.3691  0.0740 -0.0227 -0.1010 -0.0101
  0.0740  0.3824  0.0492 -0.0108  0.0326
 -0.0227  0.0492  0.2354  0.0031  0.0348
 -0.1010 -0.0108  0.0031  0.5494  0.0912
 -0.0101  0.0326  0.0348  0.0912  0.2920
spin component  2
  0.1317 -0.0433 -0.0203  0.0500 -0.0018
 -0.0433  0.1509  0.0209 -0.0448 -0.0250
 -0.0203  0.0209  0.1862 -0.0358  0.0129
  0.0500 -0.0448 -0.0358  0.1298 -0.0333
 -0.0018 -0.0250  0.0129 -0.0333  0.1861
```

The traces are 1.8283 + 0.7847 = 2.6130.

Self-consistent, with LDAUU = -0.05 and LDAUJ = -0.05:

```
DAV:   9    -0.101322535917E+04   -0.86693E-08   -0.46565E-07  2856   0.661E-03    0.725E-04
DAV:  10    -0.101322535917E+04    0.19791E-08   -0.30635E-07  2808   0.530E-03
   1 F= -.10132254E+04 E0= -.10132254E+04  d E =-.665469E-05  mag=     4.0000

spin component  1
  0.3665  0.0735 -0.0227 -0.1005 -0.0101
  0.0735  0.3806  0.0489 -0.0117  0.0323
 -0.0227  0.0489  0.2346  0.0031  0.0348
 -0.1005 -0.0117  0.0031  0.5479  0.0911
 -0.0101  0.0323  0.0348  0.0911  0.2912
spin component  2
  0.1315 -0.0431 -0.0202  0.0498 -0.0018
 -0.0431  0.1505  0.0209 -0.0445 -0.0249
 -0.0202  0.0209  0.1857 -0.0357  0.0129
  0.0498 -0.0445 -0.0357  0.1294 -0.0332
 -0.0018 -0.0249  0.0129 -0.0332  0.1856
```

The traces are 1.8208 + 0.7827 = 2.6035.

With the density held, and LDAUU = 0.1 and LDAUJ = -0.1:

```
DAV:   5    -0.101346234126E+04   -0.51949E-06   -0.51982E-06  3072   0.127E-02
DAV:   6    -0.101346234154E+04   -0.27318E-06   -0.27284E-06  3024   0.108E-02
   1 F= -.10134623E+04 E0= -.10134623E+04  d E =-.209859E-05  mag=     4.0000

 total charge
# of ion       s       p       d       f       tot
    1        2.100   6.084   2.602   0.024  10.810
   46        2.106   6.105   2.573   0.028  10.811
   47        2.108   6.110   2.557   0.028  10.804
   48        2.103   6.105   2.559   0.026  10.793

 magnetization (x)
# of ion       s       p       d       f       tot
    1        0.010   0.012   1.085  -0.001   1.107
   46        0.006   0.012   0.750  -0.001   0.767
   47        0.005   0.010   0.637  -0.001   0.652
   48        0.005   0.011   0.807  -0.001   0.822
```

With the density held, and LDAUU = -0.1 and LDAUJ = 0.1:

```
DAV:   5    -0.101325421213E+04   -0.54456E-06   -0.54411E-06  3072   0.129E-02
DAV:   6    -0.101325421241E+04   -0.28144E-06   -0.28215E-06  3048   0.107E-02
   1 F= -.10132542E+04 E0= -.10132542E+04  d E =-.189408E-04  mag=     4.0000

 total charge
# of ion       s       p       d       f       tot
    1        2.100   6.084   2.557   0.024  10.765
   46        2.106   6.105   2.574   0.028  10.813
   47        2.108   6.110   2.561   0.028  10.807
   48        2.103   6.105   2.569   0.026  10.804

 magnetization (x)
# of ion       s       p       d       f       tot
    1        0.011   0.013   0.981  -0.001   1.004
   46        0.006   0.012   0.752  -0.001   0.768
   47        0.005   0.010   0.642  -0.001   0.657
   48        0.006   0.011   0.818  -0.001   0.835
```

Self-consistent, with LDAUU = 0.1 and LDAUJ = -0.1:

```
DAV:   9    -0.101346342815E+04   -0.10908E-05   -0.61371E-06  4728   0.116E-02    0.301E-03
DAV:  10    -0.101346342828E+04   -0.13055E-06   -0.96439E-07  3192   0.929E-03
   1 F= -.10134634E+04 E0= -.10134634E+04  d E =-.230979E-05  mag=     4.0000

spin component  1
  0.3790  0.0764 -0.0219 -0.1016 -0.0096
  0.0764  0.3916  0.0502 -0.0086  0.0340
 -0.0219  0.0502  0.2409  0.0033  0.0350
 -0.1016 -0.0086  0.0033  0.5557  0.0912
 -0.0096  0.0340  0.0350  0.0912  0.2968
spin component  2
  0.1254 -0.0423 -0.0205  0.0485 -0.0018
 -0.0423  0.1440  0.0206 -0.0435 -0.0243
 -0.0205  0.0206  0.1777 -0.0351  0.0128
  0.0485 -0.0435 -0.0351  0.1241 -0.0321
 -0.0018 -0.0243  0.0128 -0.0321  0.1788
```

The traces are 1.8640 + 0.7500 = 2.6140.

Self-consistent, with LDAUU = -0.1 and LDAUJ = 0.1:

```
DAV:   9    -0.101325543731E+04   -0.11613E-05   -0.71957E-06  4856   0.120E-02    0.332E-03
DAV:  10    -0.101325543732E+04   -0.80290E-08   -0.10633E-06  3176   0.964E-03
   1 F= -.10132554E+04 E0= -.10132554E+04  d E =-.169559E-04  mag=     4.0000

spin component  1
  0.3559  0.0708 -0.0235 -0.0995 -0.0108
  0.0708  0.3709  0.0477 -0.0140  0.0307
 -0.0235  0.0477  0.2289  0.0029  0.0346
 -0.0995 -0.0140  0.0029  0.5410  0.0911
 -0.0108  0.0307  0.0346  0.0911  0.2863
spin component  2
  0.1383 -0.0440 -0.0199  0.0512 -0.0019
 -0.0440  0.1579  0.0212 -0.0457 -0.0255
 -0.0199  0.0212  0.1948 -0.0363  0.0129
  0.0512 -0.0457 -0.0363  0.1355 -0.0345
 -0.0019 -0.0255  0.0129 -0.0345  0.1933
```

The traces are 1.7830 + 0.8198 = 2.6028.

For shifts of ±0.1 eV, χ₀ = (2.631 − 2.527) / 0.2 = 0.52000 and χ = (2.6182 − 2.5985) / 0.2 = 0.09850 electrons per eV. So U = 1/χ − 1/χ₀ = 10.15 − 1.92 = 8.23 eV, which the rounding of the printed numbers leaves uncertain by 0.07.

The energy falls by Nα + χα²/2, so the last cycles' energies give the same quantities by another road: χ₀ = (2 × (-1013.3556458) − (-1013.6190965) − (-1013.0974575)) / 0.1² = 0.52624, and χ = (2 × (-1013.3556445) − (-1013.6169494) − (-1013.0953161)) / 0.1² = 0.09764. From these U = 8.34 eV.

For shifts of ±0.05 eV, χ₀ = (2.605 − 2.553) / 0.1 = 0.52000 and χ = (2.6130 − 2.6035) / 0.1 = 0.09500 electrons per eV. So U = 1/χ − 1/χ₀ = 10.53 − 1.92 = 8.60 eV, which the rounding of the printed numbers leaves uncertain by 0.14.

The energy falls by Nα + χα²/2, so the last cycles' energies give the same quantities by another road: χ₀ = (2 × (-1013.3556458) − (-1013.4867114) − (-1013.2258952)) / 0.05² = 0.52604, and χ = (2 × (-1013.3556445) − (-1013.4861756) − (-1013.2253592)) / 0.05² = 0.09826. From these U = 8.28 eV.

For Hund's J the two spins are counted apart. With the density held they are half the sum and half the difference of the charge and the moment.

| Run | Lowering of ↑ (eV) | Of ↓ (eV) | ↑ electrons | ↓ electrons |
| --- | --- | --- | --- | --- |
| bare | 0.1 | 0.1 | 1.8435 | 0.7875 |
| bare | -0.1 | -0.1 | 1.7690 | 0.7580 |
| bare | 0.1 | -0.1 | 1.8435 | 0.7585 |
| bare | -0.1 | 0.1 | 1.7690 | 0.7880 |
| screened | 0.1 | 0.1 | 1.8323 | 0.7859 |
| screened | -0.1 | -0.1 | 1.8168 | 0.7817 |
| screened | 0.1 | -0.1 | 1.8640 | 0.7500 |
| screened | -0.1 | 0.1 | 1.7830 | 0.8198 |

Half the sum of the two kinds of shift's slopes is the answer to ↑ alone, and half their difference that to ↓ alone. With a row for each spin that answers and a column for each that is shifted, χ₀ = [[0.3725, 0.0000], [0.0000, 0.1475]] and χ = [[0.2413, -0.1638], [-0.1640, 0.1850]]. Then f = χ⁻¹ − χ₀⁻¹ = [[7.72, 9.21], [9.23, 6.79]] eV, and J = (f↑↓ + f↓↑ − f↑↑ − f↓↓) / 4 = 0.98 eV. With no numerical error f↑↓ and f↓↑ would be equal. That formula weighs the two spins equally. Under opposite shifts they really change by a = 0.4050 and b = -0.3490 per eV, and with those weights J = −((f↑↑ − f↓↑)a + (f↑↓ − f↓↓)b) / (2(a − b)) = 0.96 eV. The latter is the one quoted, and moving the printed numbers at random by their rounding moves it by 0.013 eV.

#### V (atom 10), in a cell of 48 atoms

The cell is the primitive one, which puts the shifted atom's nearest image 9.25 Å away, and the k-mesh is 2×2×1. The shifted atom is made a species of its own, so these outputs number the ions anew, with it as ion 1. Of the other V, ion 46 lies 3.71 Å from it, ion 47 lies 3.77 Å from it, ion 48 lies 5.85 Å from it.

The main lines of the ground state's input and its cycles, both from its last start if it needed several, the shell's occupation matrix for each spin, and the charges and moments:

```
ENCUT = 500
LASPH = True
LMAXMIX = 6
EDIFF = 9.600000000000001e-07
ISMEAR = 0
SIGMA = 0.03
ISPIN = 2
METAGGA = R2SCAN
LDAU = True
LDAUTYPE = 3
LDAUL = 2 -1 -1 -1 2
LDAUU = 0 0 0 0 0
LDAUJ = 0 0 0 0 0
ISTART = 0
ICHARG = 2
```

```
       N       E                     dE             d eps       ncg     rms          rms(c)
DAV:   1     0.548705092652E+04    0.54871E+04   -0.13872E+05  4064   0.149E+03
DAV:   2     0.463474840982E+03   -0.50236E+04   -0.48884E+04  7104   0.868E+02
DAV:   3    -0.883600661796E+03   -0.13471E+04   -0.12648E+04  7680   0.538E+02
DAV:   4    -0.114300322938E+04   -0.25940E+03   -0.25158E+03  7680   0.275E+02
DAV:   5    -0.117813002484E+04   -0.35127E+02   -0.34559E+02  7680   0.123E+02
DAV:   6    -0.118296917857E+04   -0.48392E+01   -0.47666E+01  7680   0.451E+01    0.538E+01
DAV:   7    -0.101762561395E+04    0.16534E+03   -0.13744E+02  6920   0.540E+01    0.258E+01
DAV:   8    -0.101489265229E+04    0.27330E+01   -0.73082E+01  7176   0.287E+01    0.224E+01
DAV:   9    -0.101428748596E+04    0.60517E+00   -0.13165E+01  7176   0.279E+01    0.169E+01
DAV:  10    -0.101302553294E+04    0.12620E+01   -0.15700E+01  6680   0.141E+01    0.708E+00
DAV:  11    -0.101374470009E+04   -0.71917E+00   -0.73914E+00  7072   0.167E+01    0.682E+00
DAV:  12    -0.101331090366E+04    0.43380E+00   -0.17919E+00  7264   0.940E+00    0.326E+00
DAV:  13    -0.101336405823E+04   -0.53155E-01   -0.65328E-01  6912   0.308E+00    0.132E+00
DAV:  14    -0.101336165835E+04    0.23999E-02   -0.18049E-01  7432   0.305E+00    0.798E-01
DAV:  15    -0.101335693305E+04    0.47253E-02   -0.72484E-02  7144   0.114E+00    0.474E-01
DAV:  16    -0.101335697554E+04   -0.42496E-04   -0.38679E-02  6904   0.733E-01    0.295E-01
DAV:  17    -0.101335791584E+04   -0.94030E-03   -0.14756E-02  7328   0.589E-01    0.321E-01
DAV:  18    -0.101335667823E+04    0.12376E-02   -0.34666E-03  7104   0.316E-01    0.239E-01
DAV:  19    -0.101335576013E+04    0.91810E-03   -0.52609E-03  6624   0.283E-01    0.864E-02
DAV:  20    -0.101335564157E+04    0.11856E-03   -0.26362E-03  6696   0.214E-01    0.702E-02
DAV:  21    -0.101335567507E+04   -0.33503E-04   -0.69078E-04  7024   0.103E-01    0.596E-02
DAV:  22    -0.101335566923E+04    0.58464E-05   -0.10580E-04  7144   0.497E-02    0.534E-02
DAV:  23    -0.101335564090E+04    0.28325E-04   -0.86411E-05  6664   0.543E-02    0.283E-02
DAV:  24    -0.101335563807E+04    0.28312E-05   -0.11923E-04  6640   0.427E-02    0.268E-02
DAV:  25    -0.101335563708E+04    0.99402E-06   -0.46090E-05  6624   0.307E-02    0.220E-02
DAV:  26    -0.101335563812E+04   -0.10398E-05   -0.61344E-06  4048   0.128E-02    0.190E-02
DAV:  27    -0.101335564168E+04   -0.35645E-05   -0.20901E-05  5256   0.248E-02    0.692E-03
DAV:  28    -0.101335564367E+04   -0.19859E-05   -0.37670E-06  3704   0.123E-02    0.708E-03
DAV:  29    -0.101335564455E+04   -0.87958E-06   -0.13031E-06  3072   0.109E-02
   1 F= -.10133556E+04 E0= -.10133556E+04  d E =-.630728E-05  mag=     4.0000
```

```
spin component  1
  0.3644 -0.1272 -0.0608 -0.0043  0.0357
 -0.1272  0.4398  0.0211 -0.0622 -0.0106
 -0.0608  0.0211  0.2493  0.0214 -0.0154
 -0.0043 -0.0622  0.0214  0.3049  0.0304
  0.0357 -0.0106 -0.0154  0.0304  0.2584
spin component  2
  0.1751  0.0589 -0.0223 -0.0349  0.0161
  0.0589  0.1613 -0.0341 -0.0396  0.0123
 -0.0223 -0.0341  0.2071  0.0188 -0.0046
 -0.0349 -0.0396  0.0188  0.1979  0.0164
  0.0161  0.0123 -0.0046  0.0164  0.2316
```

```
 total charge
# of ion       s       p       d       f       tot
    1        2.108   6.110   2.559   0.028  10.806
   46        2.106   6.105   2.573   0.028  10.812
   47        2.100   6.084   2.579   0.024  10.787
   48        2.103   6.105   2.564   0.026  10.799

 magnetization (x)
# of ion       s       p       d       f       tot
    1        0.005   0.010   0.639  -0.001   0.655
   46        0.006   0.012   0.751  -0.001   0.768
   47        0.011   0.013   1.033  -0.001   1.056
   48        0.006   0.011   0.813  -0.001   0.829
```

The two traces add to 1.6168 + 0.9730 = 2.5898 d electrons. The table of charges is a slightly different projection, and has 2.559. A run with the density held has this input, and a self-consistent one ICHARG = 1 in place of 11:

```
ENCUT = 500
LASPH = True
LMAXMIX = 6
EDIFF = 9.600000000000001e-07
ISMEAR = 0
SIGMA = 0.03
ISPIN = 2
METAGGA = R2SCAN
LDAU = True
LDAUTYPE = 3
LDAUL = 2 -1 -1 -1 2
LDAUU = 0.1 0.0 0.0 0.0 0.0
LDAUJ = 0.1 0.0 0.0 0.0 0.0
ISTART = 1
ICHARG = 11
```

With the density held, and LDAUU = 0 and LDAUJ = 0, which should give back the ground state:

```
DAV:   5    -0.101335564573E+04   -0.37835E-07   -0.37728E-07  2760   0.532E-03
DAV:   6    -0.101335564576E+04   -0.30024E-07   -0.30426E-07  2760   0.575E-03
   1 F= -.10133556E+04 E0= -.10133556E+04  d E =-.628697E-05  mag=     4.0000

 total charge
# of ion       s       p       d       f       tot
    1        2.108   6.110   2.559   0.028  10.806
   46        2.106   6.105   2.573   0.028  10.812
   47        2.100   6.084   2.579   0.024  10.787
   48        2.103   6.105   2.564   0.026  10.798

 magnetization (x)
# of ion       s       p       d       f       tot
    1        0.005   0.010   0.639  -0.001   0.655
   46        0.006   0.012   0.751  -0.001   0.768
   47        0.011   0.013   1.033  -0.001   1.056
   48        0.006   0.011   0.813  -0.001   0.829
```

With the density held, and LDAUU = 0.1 and LDAUJ = 0.1:

```
DAV:   5    -0.101361718910E+04   -0.37221E-06   -0.37192E-06  3048   0.126E-02
DAV:   6    -0.101361718933E+04   -0.22323E-06   -0.22359E-06  3048   0.107E-02
   1 F= -.10136172E+04 E0= -.10136172E+04  d E =-.608267E-05  mag=     4.0000

 total charge
# of ion       s       p       d       f       tot
    1        2.108   6.109   2.610   0.028  10.856
   46        2.106   6.105   2.568   0.028  10.806
   47        2.100   6.084   2.576   0.024  10.784
   48        2.103   6.105   2.563   0.026  10.798

 magnetization (x)
# of ion       s       p       d       f       tot
    1        0.005   0.010   0.654  -0.001   0.669
   46        0.006   0.012   0.746  -0.001   0.763
   47        0.011   0.013   1.032  -0.001   1.054
   48        0.006   0.011   0.812  -0.001   0.828
```

With the density held, and LDAUU = -0.1 and LDAUJ = -0.1:

```
DAV:   5    -0.101309925498E+04   -0.49807E-06   -0.49741E-06  3072   0.127E-02
DAV:   6    -0.101309925523E+04   -0.25128E-06   -0.25135E-06  3048   0.107E-02
   1 F= -.10130993E+04 E0= -.10130993E+04  d E =-.666828E-05  mag=     4.0000

 total charge
# of ion       s       p       d       f       tot
    1        2.108   6.110   2.509   0.028  10.756
   46        2.106   6.105   2.579   0.028  10.818
   47        2.100   6.084   2.581   0.024  10.790
   48        2.103   6.105   2.565   0.026  10.799

 magnetization (x)
# of ion       s       p       d       f       tot
    1        0.005   0.010   0.625  -0.001   0.640
   46        0.006   0.012   0.756  -0.001   0.773
   47        0.011   0.013   1.035  -0.001   1.058
   48        0.006   0.011   0.813  -0.001   0.829
```

Self-consistent, with LDAUU = 0.1 and LDAUJ = 0.1:

```
DAV:   9    -0.101361507776E+04    0.71029E-06   -0.10847E-06  3256   0.965E-03    0.307E-03
DAV:  10    -0.101361507793E+04   -0.17110E-06   -0.14734E-06  3544   0.711E-03
   1 F= -.10136151E+04 E0= -.10136151E+04  d E =-.582831E-05  mag=     4.0000

spin component  1
  0.3660 -0.1278 -0.0609 -0.0041  0.0355
 -0.1278  0.4415  0.0212 -0.0621 -0.0104
 -0.0609  0.0212  0.2502  0.0215 -0.0154
 -0.0041 -0.0621  0.0215  0.3064  0.0303
  0.0355 -0.0104 -0.0154  0.0303  0.2592
spin component  2
  0.1755  0.0591 -0.0224 -0.0350  0.0162
  0.0591  0.1618 -0.0342 -0.0398  0.0123
 -0.0224 -0.0342  0.2077  0.0188 -0.0046
 -0.0350 -0.0398  0.0188  0.1985  0.0164
  0.0162  0.0123 -0.0046  0.0164  0.2323
```

The traces are 1.6233 + 0.9758 = 2.5991.

Self-consistent, with LDAUU = -0.1 and LDAUJ = -0.1:

```
DAV:   9    -0.101309717024E+04    0.21107E-06   -0.98666E-07  3208   0.942E-03    0.280E-03
DAV:  10    -0.101309716999E+04    0.25009E-06   -0.10617E-06  3336   0.690E-03
   1 F= -.10130972E+04 E0= -.10130972E+04  d E =-.650846E-05  mag=     4.0000

spin component  1
  0.3627 -0.1266 -0.0607 -0.0044  0.0358
 -0.1266  0.4380  0.0210 -0.0623 -0.0108
 -0.0607  0.0210  0.2484  0.0213 -0.0154
 -0.0044 -0.0623  0.0213  0.3035  0.0304
  0.0358 -0.0108 -0.0154  0.0304  0.2576
spin component  2
  0.1746  0.0588 -0.0223 -0.0348  0.0160
  0.0588  0.1607 -0.0341 -0.0394  0.0124
 -0.0223 -0.0341  0.2065  0.0187 -0.0046
 -0.0348 -0.0394  0.0187  0.1973  0.0164
  0.0160  0.0124 -0.0046  0.0164  0.2309
```

The traces are 1.6102 + 0.9700 = 2.5802.

With the density held, and LDAUU = 0.05 and LDAUJ = 0.05:

```
DAV:   5    -0.101348576876E+04   -0.17272E-06   -0.17260E-06  2976   0.112E-02
DAV:   6    -0.101348576887E+04   -0.11567E-06   -0.11573E-06  2904   0.863E-03
   1 F= -.10134858E+04 E0= -.10134858E+04  d E =-.616606E-05  mag=     4.0000

 total charge
# of ion       s       p       d       f       tot
    1        2.108   6.110   2.585   0.028  10.831
   46        2.106   6.105   2.570   0.028  10.809
   47        2.100   6.084   2.578   0.024  10.786
   48        2.103   6.105   2.563   0.026  10.798

 magnetization (x)
# of ion       s       p       d       f       tot
    1        0.005   0.010   0.647  -0.001   0.662
   46        0.006   0.012   0.748  -0.001   0.765
   47        0.011   0.013   1.033  -0.001   1.055
   48        0.006   0.011   0.812  -0.001   0.828
```

With the density held, and LDAUU = -0.05 and LDAUJ = -0.05:

```
DAV:   5    -0.101322681029E+04   -0.19071E-06   -0.19028E-06  2928   0.114E-02
DAV:   6    -0.101322681040E+04   -0.11441E-06   -0.11507E-06  2832   0.880E-03
   1 F= -.10132268E+04 E0= -.10132268E+04  d E =-.645152E-05  mag=     4.0000

 total charge
# of ion       s       p       d       f       tot
    1        2.108   6.110   2.534   0.028  10.781
   46        2.106   6.105   2.576   0.028  10.815
   47        2.100   6.084   2.580   0.024  10.788
   48        2.103   6.105   2.564   0.026  10.799

 magnetization (x)
# of ion       s       p       d       f       tot
    1        0.005   0.010   0.632  -0.001   0.647
   46        0.006   0.012   0.754  -0.001   0.770
   47        0.011   0.013   1.034  -0.001   1.057
   48        0.006   0.011   0.813  -0.001   0.829
```

Self-consistent, with LDAUU = 0.05 and LDAUJ = 0.05:

```
DAV:   9    -0.101348524199E+04    0.18248E-06   -0.50904E-07  2856   0.686E-03    0.113E-03
DAV:  10    -0.101348524205E+04   -0.67077E-07   -0.32040E-07  2808   0.533E-03
   1 F= -.10134852E+04 E0= -.10134852E+04  d E =-.598810E-05  mag=     4.0000

spin component  1
  0.3652 -0.1275 -0.0608 -0.0042  0.0356
 -0.1275  0.4406  0.0212 -0.0621 -0.0105
 -0.0608  0.0212  0.2497  0.0214 -0.0154
 -0.0042 -0.0621  0.0214  0.3057  0.0303
  0.0356 -0.0105 -0.0154  0.0303  0.2588
spin component  2
  0.1753  0.0590 -0.0224 -0.0350  0.0161
  0.0590  0.1616 -0.0341 -0.0397  0.0123
 -0.0224 -0.0341  0.2074  0.0188 -0.0046
 -0.0350 -0.0397  0.0188  0.1982  0.0164
  0.0161  0.0123 -0.0046  0.0164  0.2320
```

The traces are 1.6200 + 0.9745 = 2.5945.

Self-consistent, with LDAUU = -0.05 and LDAUJ = -0.05:

```
DAV:   9    -0.101322628836E+04   -0.81043E-07   -0.56573E-07  2856   0.673E-03    0.100E-03
DAV:  10    -0.101322628833E+04    0.24338E-07   -0.35425E-07  2800   0.590E-03
   1 F= -.10132263E+04 E0= -.10132263E+04  d E =-.633000E-05  mag=     4.0000

spin component  1
  0.3635 -0.1269 -0.0607 -0.0043  0.0357
 -0.1269  0.4389  0.0211 -0.0623 -0.0107
 -0.0607  0.0211  0.2488  0.0214 -0.0154
 -0.0043 -0.0623  0.0214  0.3042  0.0304
  0.0357 -0.0107 -0.0154  0.0304  0.2580
spin component  2
  0.1748  0.0588 -0.0223 -0.0349  0.0161
  0.0588  0.1610 -0.0341 -0.0395  0.0124
 -0.0223 -0.0341  0.2068  0.0187 -0.0046
 -0.0349 -0.0395  0.0187  0.1976  0.0164
  0.0161  0.0124 -0.0046  0.0164  0.2313
```

The traces are 1.6134 + 0.9715 = 2.5849.

With the density held, and LDAUU = 0.1 and LDAUJ = -0.1:

```
DAV:   5    -0.101342260040E+04   -0.35985E-06   -0.36029E-06  3048   0.125E-02
DAV:   6    -0.101342260061E+04   -0.21287E-06   -0.21214E-06  3048   0.104E-02
   1 F= -.10134226E+04 E0= -.10134226E+04  d E =-.606548E-05  mag=     4.0000

 total charge
# of ion       s       p       d       f       tot
    1        2.108   6.110   2.574   0.028  10.821
   46        2.106   6.105   2.568   0.028  10.807
   47        2.100   6.084   2.577   0.024  10.785
   48        2.103   6.105   2.563   0.026  10.798

 magnetization (x)
# of ion       s       p       d       f       tot
    1        0.005   0.010   0.690  -0.001   0.705
   46        0.006   0.012   0.745  -0.001   0.762
   47        0.010   0.013   1.031  -0.001   1.053
   48        0.006   0.011   0.812  -0.001   0.828
```

With the density held, and LDAUU = -0.1 and LDAUJ = 0.1:

```
DAV:   5    -0.101329384368E+04   -0.50815E-06   -0.50905E-06  3072   0.128E-02
DAV:   6    -0.101329384395E+04   -0.26309E-06   -0.26281E-06  3048   0.109E-02
   1 F= -.10132938E+04 E0= -.10132938E+04  d E =-.669261E-05  mag=     4.0000

 total charge
# of ion       s       p       d       f       tot
    1        2.108   6.110   2.545   0.028  10.791
   46        2.106   6.105   2.579   0.028  10.817
   47        2.100   6.084   2.581   0.024  10.789
   48        2.103   6.105   2.565   0.026  10.799

 magnetization (x)
# of ion       s       p       d       f       tot
    1        0.005   0.011   0.588  -0.001   0.604
   46        0.006   0.012   0.757  -0.001   0.774
   47        0.011   0.013   1.036  -0.001   1.059
   48        0.006   0.011   0.813  -0.001   0.829
```

Self-consistent, with LDAUU = 0.1 and LDAUJ = -0.1:

```
DAV:   9    -0.101342449400E+04   -0.65892E-06   -0.70766E-06  4792   0.118E-02    0.267E-03
DAV:  10    -0.101342449412E+04   -0.12249E-06   -0.10145E-06  3208   0.950E-03
   1 F= -.10134245E+04 E0= -.10134245E+04  d E =-.444434E-05  mag=     4.0000

spin component  1
  0.3741 -0.1301 -0.0604 -0.0033  0.0354
 -0.1301  0.4517  0.0222 -0.0614 -0.0105
 -0.0604  0.0222  0.2571  0.0224 -0.0160
 -0.0033 -0.0614  0.0224  0.3158  0.0299
  0.0354 -0.0105 -0.0160  0.0299  0.2641
spin component  2
  0.1676  0.0576 -0.0231 -0.0348  0.0163
  0.0576  0.1539 -0.0336 -0.0392  0.0123
 -0.0231 -0.0336  0.1975  0.0183 -0.0044
 -0.0348 -0.0392  0.0183  0.1885  0.0168
  0.0163  0.0123 -0.0044  0.0168  0.2232
```

The traces are 1.6628 + 0.9307 = 2.5935.

Self-consistent, with LDAUU = -0.1 and LDAUJ = 0.1:

```
DAV:   9    -0.101329589550E+04   -0.11640E-05   -0.82823E-06  4968   0.122E-02    0.297E-03
DAV:  10    -0.101329589558E+04   -0.79905E-07   -0.11584E-06  3216   0.986E-03
   1 F= -.10132959E+04 E0= -.10132959E+04  d E =-.901173E-05  mag=     4.0000

spin component  1
  0.3541 -0.1236 -0.0610 -0.0052  0.0358
 -0.1236  0.4267  0.0198 -0.0628 -0.0107
 -0.0610  0.0198  0.2412  0.0204 -0.0148
 -0.0052 -0.0628  0.0204  0.2939  0.0307
  0.0358 -0.0107 -0.0148  0.0307  0.2526
spin component  2
  0.1830  0.0601 -0.0214 -0.0349  0.0158
  0.0601  0.1693 -0.0345 -0.0399  0.0123
 -0.0214 -0.0345  0.2172  0.0192 -0.0049
 -0.0349 -0.0399  0.0192  0.2078  0.0159
  0.0158  0.0123 -0.0049  0.0159  0.2404
```

The traces are 1.5685 + 1.0177 = 2.5862.

For shifts of ±0.1 eV, χ₀ = (2.610 − 2.509) / 0.2 = 0.50500 and χ = (2.5991 − 2.5802) / 0.2 = 0.09450 electrons per eV. So U = 1/χ − 1/χ₀ = 10.58 − 1.98 = 8.60 eV, which the rounding of the printed numbers leaves uncertain by 0.07.

The energy falls by Nα + χα²/2, so the last cycles' energies give the same quantities by another road: χ₀ = (2 × (-1013.3556458) − (-1013.6171893) − (-1013.0992552)) / 0.1² = 0.51530, and χ = (2 × (-1013.3556445) − (-1013.6150779) − (-1013.0971700)) / 0.1² = 0.09588. From these U = 8.49 eV.

For shifts of ±0.05 eV, χ₀ = (2.585 − 2.534) / 0.1 = 0.51000 and χ = (2.5945 − 2.5849) / 0.1 = 0.09600 electrons per eV. So U = 1/χ − 1/χ₀ = 10.42 − 1.96 = 8.46 eV, which the rounding of the printed numbers leaves uncertain by 0.14.

The energy falls by Nα + χα²/2, so the last cycles' energies give the same quantities by another road: χ₀ = (2 × (-1013.3556458) − (-1013.4857689) − (-1013.2268104)) / 0.05² = 0.51510, and χ = (2 × (-1013.3556445) − (-1013.4852421) − (-1013.2262883)) / 0.05² = 0.09651. From these U = 8.42 eV.

For Hund's J the two spins are counted apart. With the density held they are half the sum and half the difference of the charge and the moment.

| Run | Lowering of ↑ (eV) | Of ↓ (eV) | ↑ electrons | ↓ electrons |
| --- | --- | --- | --- | --- |
| bare | 0.1 | 0.1 | 1.6320 | 0.9780 |
| bare | -0.1 | -0.1 | 1.5670 | 0.9420 |
| bare | 0.1 | -0.1 | 1.6320 | 0.9420 |
| bare | -0.1 | 0.1 | 1.5665 | 0.9785 |
| screened | 0.1 | 0.1 | 1.6233 | 0.9758 |
| screened | -0.1 | -0.1 | 1.6102 | 0.9700 |
| screened | 0.1 | -0.1 | 1.6628 | 0.9307 |
| screened | -0.1 | 0.1 | 1.5685 | 1.0177 |

Half the sum of the two kinds of shift's slopes is the answer to ↑ alone, and half their difference that to ↓ alone. With a row for each spin that answers and a column for each that is shifted, χ₀ = [[0.3262, -0.0012], [-0.0012, 0.1813]] and χ = [[0.2685, -0.2030], [-0.2030, 0.2320]]. Then f = χ⁻¹ − χ₀⁻¹ = [[7.94, 9.61], [9.61, 7.22]] eV, and J = (f↑↓ + f↓↑ − f↑↑ − f↓↓) / 4 = 1.01 eV. With no numerical error f↑↓ and f↓↑ would be equal. That formula weighs the two spins equally. Under opposite shifts they really change by a = 0.4715 and b = -0.4350 per eV, and with those weights J = −((f↑↑ − f↓↑)a + (f↑↓ − f↓↓)b) / (2(a − b)) = 1.01 eV. The latter is the one quoted, and moving the printed numbers at random by their rounding moves it by 0.010 eV.

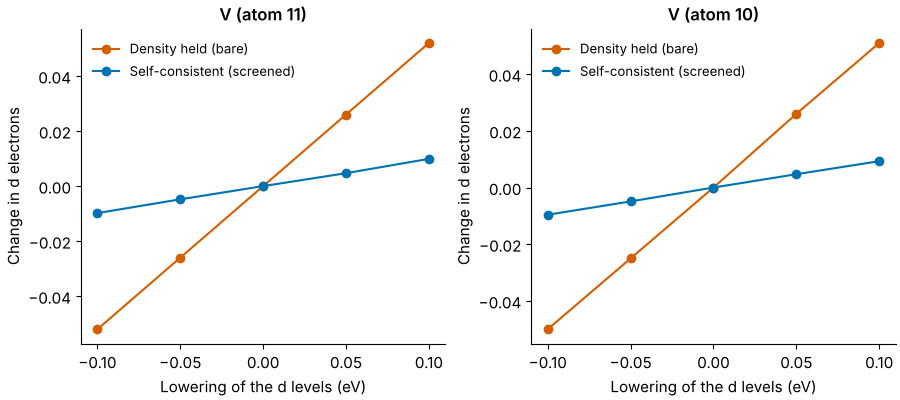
The electrons that one atom's shell gains as its levels are lowered, in the cell of 48 atoms. U is the inverse slope of the screened line less that of the bare one.

#### Results of the linear response

V (atom 11) has U = 8.23 eV in the cell of 48 atoms, from the counts. Its errors are 0.07 eV from the printed digits, 0.11 eV from the difference between counts and energies, 0.07 eV from halving the shift (by the energies), or 0.15 eV (1.8%) in quadrature. Its J is 0.96 ± 0.02 (2.1%) eV, with 0.01 from the printed digits, 0.02 from the weighting of the spins.

V (atom 10) has U = 8.60 eV in the cell of 48 atoms, from the counts. Its errors are 0.07 eV from the printed digits, 0.11 eV from the difference between counts and energies, 0.07 eV from halving the shift (by the energies), or 0.15 eV (1.7%) in quadrature. Its J is 1.01 ± 0.01 (1.0%) eV, with 0.01 from the printed digits, 0.01 from the weighting of the spins.

### The U that is adopted

All of this crystal's polymorphs share one U for each element, so that their results can be compared. It was fixed on polymorph S1, and is rounded to 0.1 eV. V takes the U that matches HSE06's moment, since a d shell's sharing of electrons with its neighbours sets bond lengths and magnetic couplings.

| Element | U (eV) | Fixed by |
| --- | --- | --- |
| V | 1.8 | HSE06's moment |

That U was fixed without the runs above, on the structure of polymorph S1, which gave this scan.

| Functional | V d, mean (μB) | Gap (eV) |
| --- | --- | --- |
| r²SCAN+U, U = 0 eV | 0.862 | 0.386 |
| r²SCAN+U, U = 2 eV | 0.965 | 0.613 |
| r²SCAN+U, U = 4 eV | 1.023 | 1.029 |
| r²SCAN+U, U = 6 eV | 1.054 | 1.468 |
| r²SCAN+U, U = 8 eV | 1.094 | 1.720 |
| r²SCAN+U, U = 10 eV | 1.155 | 1.842 |
| HSE06 | 0.957 | 1.063 |

#### Matching, in the structure

The gap matches HSE06's at U = 4 + 2 × (1.0634 − 1.0289) / (1.4677 − 1.0289) = 4.16 eV. Between those runs, 0.1 eV of gap is worth 0.46 eV of U.

The gap reaches half of HSE06's at U = 0 + 2 × (0.5317 − 0.3864) / (0.6132 − 0.3864) = 1.28 eV. No shell that gets a U is given a lower one, so that the crystal stays clearly an insulator, as it is in HSE06.

V's mean moment is 0.9570 μB in HSE06, and 0.8620 and 0.9650 at U = 0 and 2 eV. So U = 0 + 2 × (0.9570 − 0.8620) / (0.9650 − 0.8620) = 1.84 eV. Atom by atom the same working gives 1.84, 1.84, and those that match have a standard deviation of 0.00 eV. The moment changes by 0.0515 μB per eV there, so its last printed digit is worth 0.02 eV. In quadrature these give ± 0.02 eV (1.1%), which is numerical only.

Warnings on polymorph S1's scan
In polymorph S1 the density may not have wholly settled when the energy had: its last printed residual, rms(c), is 0.022 in HSE06 and up to 0.002 in the scan. The errors leave out what that does to the moments and gaps.

### Wall times of this state's scan and responses

```
VASP, r²SCAN+U at U = 4 eV, begun from free atoms: 48 atoms, 2×2×1 k-mesh, 2560 s with any restarts, on 16 CPU cores (AMD EPYC)
VASP, r²SCAN+U at U = 2 eV, begun from another U's orbitals: 48 atoms, 2×2×1 k-mesh, 823 s with any restarts, on 16 CPU cores (AMD EPYC)
VASP, r²SCAN+U at U = 0 eV, begun from another U's orbitals: 48 atoms, 2×2×1 k-mesh, 673 s with any restarts, on 16 CPU cores (AMD EPYC)
VASP, r²SCAN+U at U = 6 eV, begun from another U's orbitals: 48 atoms, 2×2×1 k-mesh, 2130 s with any restarts, on 16 CPU cores (AMD EPYC)
VASP, r²SCAN+U at U = 8 eV, begun from another U's orbitals: 48 atoms, 2×2×1 k-mesh, 2877 s with any restarts, on 16 CPU cores (AMD EPYC)
VASP, r²SCAN+U at U = 10 eV, begun from another U's orbitals: 48 atoms, 2×2×1 k-mesh, 1822 s with any restarts, on 16 CPU cores (AMD EPYC)
VASP, r²SCAN's ground state, from free atoms: 48 atoms, 2×2×1 k-mesh, 2093 s with any restarts, on 16 CPU cores (AMD EPYC)
VASP, r²SCAN, with the density held, after a shift of 0 eV on atom 11: 48 atoms, 2×2×1 k-mesh, 251 s with any restarts, on 16 CPU cores (AMD EPYC)
VASP, r²SCAN, with the density held, after a shift of 0.1 eV on atom 11: 48 atoms, 2×2×1 k-mesh, 278 s with any restarts, on 16 CPU cores (AMD EPYC)
VASP, r²SCAN, with the density held, after a shift of -0.1 eV on atom 11: 48 atoms, 2×2×1 k-mesh, 310 s with any restarts, on 16 CPU cores (AMD EPYC)
VASP, r²SCAN, self-consistent, after a shift of 0.1 eV on atom 11: 48 atoms, 2×2×1 k-mesh, 574 s with any restarts, on 16 CPU cores (AMD EPYC)
VASP, r²SCAN, self-consistent, after a shift of -0.1 eV on atom 11: 48 atoms, 2×2×1 k-mesh, 565 s with any restarts, on 16 CPU cores (AMD EPYC)
VASP, r²SCAN, with the density held, after a shift of 0.05 eV on atom 11: 48 atoms, 2×2×1 k-mesh, 282 s with any restarts, on 16 CPU cores (AMD EPYC)
VASP, r²SCAN, with the density held, after a shift of -0.05 eV on atom 11: 48 atoms, 2×2×1 k-mesh, 299 s with any restarts, on 16 CPU cores (AMD EPYC)
VASP, r²SCAN, self-consistent, after a shift of 0.05 eV on atom 11: 48 atoms, 2×2×1 k-mesh, 537 s with any restarts, on 16 CPU cores (AMD EPYC)
VASP, r²SCAN, self-consistent, after a shift of -0.05 eV on atom 11: 48 atoms, 2×2×1 k-mesh, 574 s with any restarts, on 16 CPU cores (AMD EPYC)
VASP, r²SCAN, with the density held, after opposite shifts of 0.1 eV on atom 11: 48 atoms, 2×2×1 k-mesh, 331 s with any restarts, on 16 CPU cores (AMD EPYC)
VASP, r²SCAN, with the density held, after opposite shifts of -0.1 eV on atom 11: 48 atoms, 2×2×1 k-mesh, 347 s with any restarts, on 16 CPU cores (AMD EPYC)
VASP, r²SCAN, self-consistent, after opposite shifts of 0.1 eV on atom 11: 48 atoms, 2×2×1 k-mesh, 727 s with any restarts, on 16 CPU cores (AMD EPYC)
VASP, r²SCAN, self-consistent, after opposite shifts of -0.1 eV on atom 11: 48 atoms, 2×2×1 k-mesh, 750 s with any restarts, on 16 CPU cores (AMD EPYC)
VASP, r²SCAN's ground state, from free atoms: 48 atoms, 2×2×1 k-mesh, 1871 s with any restarts, on 16 CPU cores (AMD EPYC)
VASP, r²SCAN, with the density held, after a shift of 0 eV on atom 10: 48 atoms, 2×2×1 k-mesh, 254 s with any restarts, on 16 CPU cores (AMD EPYC)
VASP, r²SCAN, with the density held, after a shift of 0.1 eV on atom 10: 48 atoms, 2×2×1 k-mesh, 283 s with any restarts, on 16 CPU cores (AMD EPYC)
VASP, r²SCAN, with the density held, after a shift of -0.1 eV on atom 10: 48 atoms, 2×2×1 k-mesh, 296 s with any restarts, on 16 CPU cores (AMD EPYC)
VASP, r²SCAN, self-consistent, after a shift of 0.1 eV on atom 10: 48 atoms, 2×2×1 k-mesh, 605 s with any restarts, on 16 CPU cores (AMD EPYC)
VASP, r²SCAN, self-consistent, after a shift of -0.1 eV on atom 10: 48 atoms, 2×2×1 k-mesh, 624 s with any restarts, on 16 CPU cores (AMD EPYC)
VASP, r²SCAN, with the density held, after a shift of 0.05 eV on atom 10: 48 atoms, 2×2×1 k-mesh, 292 s with any restarts, on 16 CPU cores (AMD EPYC)
VASP, r²SCAN, with the density held, after a shift of -0.05 eV on atom 10: 48 atoms, 2×2×1 k-mesh, 299 s with any restarts, on 16 CPU cores (AMD EPYC)
VASP, r²SCAN, self-consistent, after a shift of 0.05 eV on atom 10: 48 atoms, 2×2×1 k-mesh, 579 s with any restarts, on 16 CPU cores (AMD EPYC)
VASP, r²SCAN, self-consistent, after a shift of -0.05 eV on atom 10: 48 atoms, 2×2×1 k-mesh, 596 s with any restarts, on 16 CPU cores (AMD EPYC)
VASP, r²SCAN, with the density held, after opposite shifts of 0.1 eV on atom 10: 48 atoms, 2×2×1 k-mesh, 324 s with any restarts, on 16 CPU cores (AMD EPYC)
VASP, r²SCAN, with the density held, after opposite shifts of -0.1 eV on atom 10: 48 atoms, 2×2×1 k-mesh, 319 s with any restarts, on 16 CPU cores (AMD EPYC)
VASP, r²SCAN, self-consistent, after opposite shifts of 0.1 eV on atom 10: 48 atoms, 2×2×1 k-mesh, 718 s with any restarts, on 16 CPU cores (AMD EPYC)
VASP, r²SCAN, self-consistent, after opposite shifts of -0.1 eV on atom 10: 48 atoms, 2×2×1 k-mesh, 699 s with any restarts, on 16 CPU cores (AMD EPYC)
VASP, HSE06, begun from r²SCAN+U's orbitals: 48 atoms, 2×2×1 k-mesh, 5526 s with any restarts, on 24 CPU cores (Intel(R) Xeon(R) Processor)
```

### Limits

Unless they name another polymorph or the adopted U, these notes are on polymorph S8's runs. The open shells' moments start parallel. That need not be the lowest spin order, so gaps in another order or on another k-mesh will differ. There is no spin–orbit coupling, and the atoms are held where r²SCAN+rVV10 put them. The runs leave out rVV10. A U belongs to the projectors on which it acts, here those of VASP's V_sv_GW, and doesn't carry over to another code or another PAW file. Only the atoms named were shifted. Any other kind of site may answer differently, which the errors leave out. A matched U is a fit to HSE06, and the linear response's is a curvature of r²SCAN's energy, so the two need not agree, and neither's error covers their difference. The response is from one cell only, whose size is untested, for V (atom 11), V (atom 10). In polymorph S8 the gap reaches half of HSE06's only at U = 2.2 eV, above the U that matches V's moment. The U adopted for V is below the 2.2 eV at which polymorph S8's gap reaches half of HSE06's. In polymorph S8 the density may not have wholly settled when the energy had: its last printed residual, rms(c), is 0.041 in HSE06 and up to 0.0035 in the scan. The errors leave out what that does to the moments and gaps. The adopted U was fixed earlier, on the structure of polymorph S1, and can differ from this state's.

## Charges and bonding of Ba5VSe4N2 in polymorph S8

It is one ordered structure, in space group P1.

Bader's analysis divides space at the surfaces across which the electron density has no gradient, so that each nucleus has a basin. The basins were found in the density of all electrons, rebuilt from the projector-augmented waves, with the weights of Yu and Trinkle in critic2. The smooth valence density was then added up in them, since a grid can't resolve the cusps at the nuclei.

The cell has 48 atoms, and these vectors in Å, which fix the axes x, y and z and all fractional coordinates: a₁ = (9.2548, -0.0031, -0.0122); a₂ = (-0.0006, 9.2518, -0.0062); a₃ = (4.1247, 4.2203, 16.7286). The density is that of r²SCAN+rVV10 in VASP at 600 eV, on a 2×2×1 mesh of k-points, and is tabulated on a grid of 144×144×256 points. A Hubbard U − J of 1.8 eV on the d shell of V is added, as calculated in VASP for polymorph S1, chosen within the range tried to match HSE06's moment there, and the structure is kept as it was relaxed, without a U and with the relaxation's own spins. The spins are in the lowest collinear order that was found for a cell of 48 atoms, with all parallel.

```
       N       E                     dE             d eps       ncg     rms          rms(c)
DAV:   1     0.582629844898E+04    0.58263E+04   -0.15444E+05  4040   0.172E+03
DAV:   2     0.605723933460E+03   -0.52206E+04   -0.50833E+04  7088   0.898E+02
DAV:   3    -0.823161334784E+03   -0.14289E+04   -0.13433E+04  7680   0.558E+02
DAV:   4    -0.111565737922E+04   -0.29250E+03   -0.28216E+03  7680   0.303E+02
DAV:   5    -0.115914434746E+04   -0.43487E+02   -0.42797E+02  7680   0.133E+02
DAV:   6    -0.116531549607E+04   -0.61711E+01   -0.60798E+01  7680   0.548E+01    0.544E+01
DAV:   7    -0.998050546941E+03    0.16726E+03   -0.13135E+02  7064   0.571E+01    0.266E+01
DAV:   8    -0.996206291277E+03    0.18443E+01   -0.10380E+02  7280   0.347E+01    0.247E+01
DAV:   9    -0.996228019125E+03   -0.21728E-01   -0.18022E+01  7384   0.304E+01    0.198E+01
DAV:  10    -0.994532229898E+03    0.16958E+01   -0.17985E+01  6560   0.254E+01    0.962E+00
DAV:  11    -0.994894203621E+03   -0.36197E+00   -0.11087E+01  6896   0.184E+01    0.608E+00
DAV:  12    -0.994629084491E+03    0.26512E+00   -0.23619E+00  7152   0.114E+01    0.394E+00
DAV:  13    -0.994679873844E+03   -0.50789E-01   -0.93253E-01  6960   0.440E+00    0.185E+00
DAV:  14    -0.994658520038E+03    0.21354E-01   -0.40126E-01  7264   0.534E+00    0.109E+00
DAV:  15    -0.994658150419E+03    0.36962E-03   -0.13895E-01  7464   0.161E+00    0.675E-01
DAV:  16    -0.994658783219E+03   -0.63280E-03   -0.53105E-02  7144   0.984E-01    0.464E-01
DAV:  17    -0.994658199158E+03    0.58406E-03   -0.17587E-02  7552   0.553E-01    0.333E-01
DAV:  18    -0.994658695429E+03   -0.49627E-03   -0.10854E-02  6944   0.459E-01    0.222E-01
DAV:  19    -0.994658625284E+03    0.70145E-04   -0.90119E-03  6776   0.476E-01    0.154E-01
DAV:  20    -0.994658765238E+03   -0.13995E-03   -0.42170E-03  7328   0.278E-01    0.133E-01
DAV:  21    -0.994658698991E+03    0.66247E-04   -0.16727E-03  6640   0.177E-01    0.996E-02
DAV:  22    -0.994658756766E+03   -0.57775E-04   -0.19791E-03  6864   0.154E-01    0.843E-02
DAV:  23    -0.994658825627E+03   -0.68861E-04   -0.66464E-04  6128   0.115E-01    0.711E-02
DAV:  24    -0.994658838933E+03   -0.13307E-04   -0.30665E-04  4416   0.107E-01    0.417E-02
DAV:  25    -0.994658855105E+03   -0.16172E-04   -0.39036E-04  5656   0.763E-02    0.287E-02
DAV:  26    -0.994658865781E+03   -0.10676E-04   -0.74628E-05  3952   0.550E-02
   1 F= -.99465887E+03 E0= -.99465887E+03  d E =-.248588E-11  mag=     3.9998
```

This is critic2's table, with the atoms in order of atomic number. Volumes are in bohr³, each of 0.14818 Å³. The last column has the valence electrons in each basin, and the columns cp, ncp and mult, which label the sites, aren't used. Nor are Pop and Lap, the sums of the whole density and its Laplacian, which the cusps spoil.

```
* Integrated atomic properties
# Integrable properties 1 to 4
# Id   cp   ncp   Name  Z   mult     Volume            Pop             Lap          electrons
  1    1    1      N    7   --   1.43885982E+02  8.54322148E+00 -2.04771626E-01  6.54686059E+00
  2    2    2      N    7   --   1.13782683E+02  8.57596789E+00 -1.62182671E+00  6.57871664E+00
  3    3    3      N    7   --   1.17583902E+02  8.58905134E+00 -1.08775658E+00  6.56599842E+00
  4    4    4      N    7   --   1.44184901E+02  8.57827690E+00 -1.44072732E-01  6.56506956E+00
  5    5    5      N    7   --   1.12316726E+02  8.62807316E+00 -1.52735376E+00  6.58690720E+00
  6    6    6      N    7   --   1.50387290E+02  8.56779749E+00  1.58847393E-01  6.58110531E+00
  7    7    7      N    7   --   1.23887142E+02  8.61877175E+00 -3.98692059E+00  6.60609642E+00
  8    8    8      N    7   --   1.61743310E+02  8.53138238E+00 -1.52619678E+00  6.54683331E+00
  9    9    9      V    23  --   6.83439181E+01  2.02970915E+01 -5.79837311E-01  1.13140283E+01
  10   10   10     V    23  --   6.77191733E+01  2.20404223E+01  1.31594555E+00  1.12959278E+01
  11   11   11     V    23  --   7.51823159E+01  2.78302047E+01  4.31194172E+00  1.14003463E+01
  12   12   12     V    23  --   7.21562954E+01  2.20323042E+01  2.05363230E+00  1.13324025E+01
  13   13   13     Se   34  --   2.89416021E+02  3.39207597E+01 -1.31340407E+00  7.42741766E+00
  14   14   14     Se   34  --   2.94260645E+02  3.63851191E+01  8.50908057E+00  7.42856348E+00
  15   15   15     Se   34  --   2.76898697E+02  3.42753728E+01  1.01515712E+00  7.37179129E+00
  16   16   16     Se   34  --   2.82747338E+02  3.40467871E+01  5.87255881E-01  7.41424411E+00
  17   17   17     Se   34  --   2.84391682E+02  3.44755013E+01 -6.88544581E-02  7.42215231E+00
  18   18   18     Se   34  --   2.82605673E+02  5.70571957E+01 -1.61792398E+01  7.41178345E+00
  19   19   19     Se   34  --   2.77082050E+02  3.87280517E+01 -1.58310739E-01  7.37899793E+00
  20   20   20     Se   34  --   2.85278337E+02  3.54139534E+01 -1.47285574E+00  7.41497179E+00
  21   21   21     Se   34  --   2.88405370E+02  3.59053417E+01 -2.82875510E+00  7.42579563E+00
  22   22   22     Se   34  --   2.93172984E+02  3.39036961E+01  1.00108856E+01  7.43094163E+00
  23   23   23     Se   34  --   2.35551139E+02  3.60424248E+01  4.24523227E-01  7.30249052E+00
  24   24   24     Se   34  --   2.84521909E+02  3.41820597E+01  1.17333335E-01  7.41473843E+00
  25   25   25     Se   34  --   2.87286966E+02  3.47198228E+01 -7.34154129E-02  7.42612429E+00
  26   26   26     Se   34  --   2.85994004E+02  3.69453242E+01 -1.36645384E+00  7.42277963E+00
  27   27   27     Se   34  --   2.56042957E+02  3.47966590E+01  2.30333371E+00  7.36474518E+00
  28   28   28     Se   34  --   2.89794727E+02  3.43592849E+01 -6.17233108E-01  7.42637925E+00
  29   29   29     Ba   56  --   1.90577620E+02  5.55366310E+01 -8.42038757E-01  8.57580012E+00
  30   30   30     Ba   56  --   1.87601723E+02  5.45698292E+01 -3.08103544E-02  8.59049885E+00
  31   31   31     Ba   56  --   1.88902733E+02  5.23161956E+01  2.06445845E+00  8.57597338E+00
  32   32   32     Ba   56  --   1.90310909E+02  5.22240421E+01 -1.61148639E-01  8.56469576E+00
  33   33   33     Ba   56  --   1.94482499E+02  5.25705621E+01 -5.30731763E-02  8.56202801E+00
  34   34   34     Ba   56  --   1.91535107E+02  5.22411846E+01  9.97163482E-01  8.57443322E+00
  35   35   35     Ba   56  --   1.91417649E+02  5.27824848E+01 -6.51735406E-01  8.57709330E+00
  36   36   36     Ba   56  --   1.84593692E+02  5.26705943E+01  7.36809144E-01  8.57910680E+00
  37   37   37     Ba   56  --   1.83830741E+02  5.30432708E+01 -1.23179802E+00  8.62174834E+00
  38   38   38     Ba   56  --   2.07756978E+02  5.28922179E+01 -2.69955490E-01  8.59837990E+00
  39   39   39     Ba   56  --   1.91742836E+02  5.60674603E+01 -8.32978614E-01  8.57381503E+00
  40   40   40     Ba   56  --   1.93580520E+02  5.41626010E+01  1.51618803E+00  8.57099320E+00
  41   41   41     Ba   56  --   1.85214124E+02  5.26401634E+01 -1.37452160E-01  8.57601036E+00
  42   42   42     Ba   56  --   1.83530560E+02  5.31538449E+01  6.63935948E-01  8.64596917E+00
  43   43   43     Ba   56  --   1.92549531E+02  5.32985665E+01  2.05152948E-01  8.55965391E+00
  44   44   44     Ba   56  --   1.91274480E+02  5.26324188E+01  1.00712991E+00  8.57273159E+00
  45   45   45     Ba   56  --   1.96612966E+02  5.44367008E+01 -4.75046981E-01  8.56978513E+00
  46   46   46     Ba   56  --   1.89041032E+02  5.27489601E+01  2.49336814E-01  8.61683993E+00
  47   47   47     Ba   56  --   1.97640652E+02  5.26629630E+01  1.00699894E+00  8.53685112E+00
  48   48   48     Ba   56  --   1.94103146E+02  5.24720341E+01  1.88185880E-01  8.55338378E+00
------------------------------------------------------------------------------------------------
  Sum                            9.67092364E+03  1.81111264E+03  3.47209206E-11  3.88000000E+02
```

critic2 took 21.4 s, reading the grids included, with 16 threads (AMD EPYC).

The basins hold 388.000 of the cell's 388 valence electrons, and fill 1433.08 of its 1433.08 Å³. An atom's charge is the valence count that the calculation gives it, less the electrons N in its basin. Its radius is that of a sphere of the basin's volume.

The moments are sums of VASP's spin density in soft-edged spheres round the atoms, as large as can be without overlapping (radii N 0.79 Å, V 0.79 Å). They miss the spin between the spheres, so they can lie below VASP's projected moments.

| Site | Atoms | Fractional position | Valence | N | Charge (e) | Volume (Å³) | Radius (Å) | Moment in a sphere (μB) |
| --- | --- | --- | --- | --- | --- | --- | --- | --- |
| Ba1 | 1 | 0.903 0.317 0.348 | 10 | 8.576 | +1.424 | 28.24 | 1.89 | 0.00 |
| Ba2 | 1 | 0.732 0.153 0.168 | 10 | 8.591 | +1.409 | 27.80 | 1.88 | 0.00 |
| Ba3 | 1 | 0.074 0.489 0.948 | 10 | 8.576 | +1.424 | 27.99 | 1.88 | 0.00 |
| Ba4 | 1 | 0.241 0.664 0.737 | 10 | 8.565 | +1.435 | 28.20 | 1.89 | 0.00 |
| Ba5 | 1 | 0.061 0.975 0.564 | 10 | 8.562 | +1.438 | 28.82 | 1.90 | 0.00 |
| Ba6 | 1 | 0.401 0.316 0.354 | 10 | 8.574 | +1.426 | 28.38 | 1.89 | 0.00 |
| Ba7 | 1 | 0.739 0.655 0.156 | 10 | 8.577 | +1.423 | 28.37 | 1.89 | 0.00 |
| Ba8 | 1 | 0.582 0.505 0.955 | 10 | 8.579 | +1.421 | 27.35 | 1.87 | +0.01 |
| Ba9 | 1 | 0.810 0.634 0.738 | 10 | 8.622 | +1.378 | 27.24 | 1.87 | +0.01 |
| Ba10 | 1 | 0.069 0.481 0.537 | 10 | 8.598 | +1.402 | 30.79 | 1.94 | 0.00 |
| Ba11 | 1 | 0.402 0.818 0.351 | 10 | 8.574 | +1.426 | 28.41 | 1.89 | 0.00 |
| Ba12 | 1 | 0.241 0.661 0.149 | 10 | 8.571 | +1.429 | 28.69 | 1.90 | 0.00 |
| Ba13 | 1 | 0.589 0.004 0.951 | 10 | 8.576 | +1.424 | 27.45 | 1.87 | +0.01 |
| Ba14 | 1 | 0.687 0.146 0.724 | 10 | 8.646 | +1.354 | 27.20 | 1.87 | +0.02 |
| Ba15 | 1 | 0.557 0.475 0.562 | 10 | 8.560 | +1.440 | 28.53 | 1.90 | 0.00 |
| Ba16 | 1 | 0.900 0.818 0.354 | 10 | 8.573 | +1.427 | 28.34 | 1.89 | 0.00 |
| Ba17 | 1 | 0.242 0.158 0.152 | 10 | 8.570 | +1.430 | 29.14 | 1.91 | 0.00 |
| Ba18 | 1 | 0.058 0.000 0.963 | 10 | 8.617 | +1.383 | 28.01 | 1.88 | +0.01 |
| Ba19 | 1 | 0.238 0.146 0.744 | 10 | 8.537 | +1.463 | 29.29 | 1.91 | 0.00 |
| Ba20 | 1 | 0.556 0.969 0.564 | 10 | 8.553 | +1.447 | 28.76 | 1.90 | 0.00 |
| V1 | 1 | 0.503 0.406 0.803 | 13 | 11.314 | +1.686 | 10.13 | 1.34 | +0.65 |
| V2 | 1 | 0.506 0.806 0.806 | 13 | 11.296 | +1.704 | 10.03 | 1.34 | +0.57 |
| V3 | 1 | 0.896 0.910 0.812 | 13 | 11.400 | +1.600 | 11.14 | 1.39 | +0.87 |
| V4 | 1 | 0.875 0.292 0.837 | 13 | 11.332 | +1.668 | 10.69 | 1.37 | +0.69 |
| Se1 | 1 | 0.490 0.908 0.151 | 6 | 7.427 | -1.427 | 42.89 | 2.17 | 0.00 |
| Se2 | 1 | 0.153 0.067 0.351 | 6 | 7.429 | -1.429 | 43.60 | 2.18 | 0.00 |
| Se3 | 1 | 0.324 0.762 0.947 | 6 | 7.372 | -1.372 | 41.03 | 2.14 | 0.00 |
| Se4 | 1 | 0.822 0.233 0.540 | 6 | 7.414 | -1.414 | 41.90 | 2.15 | 0.00 |
| Se5 | 1 | 0.988 0.907 0.157 | 6 | 7.422 | -1.422 | 42.14 | 2.16 | 0.00 |
| Se6 | 1 | 0.153 0.569 0.348 | 6 | 7.412 | -1.412 | 41.88 | 2.15 | 0.00 |
| Se7 | 1 | 0.333 0.250 0.938 | 6 | 7.379 | -1.379 | 41.06 | 2.14 | 0.00 |
| Se8 | 1 | 0.310 0.231 0.551 | 6 | 7.415 | -1.415 | 42.27 | 2.16 | 0.00 |
| Se9 | 1 | 0.994 0.408 0.149 | 6 | 7.426 | -1.426 | 42.74 | 2.17 | 0.00 |
| Se10 | 1 | 0.651 0.566 0.354 | 6 | 7.431 | -1.431 | 43.44 | 2.18 | 0.00 |
| Se11 | 1 | 0.813 0.241 0.985 | 6 | 7.303 | -1.303 | 34.91 | 2.03 | -0.01 |
| Se12 | 1 | 0.310 0.726 0.547 | 6 | 7.415 | -1.415 | 42.16 | 2.16 | 0.00 |
| Se13 | 1 | 0.486 0.409 0.155 | 6 | 7.426 | -1.426 | 42.57 | 2.17 | 0.00 |
| Se14 | 1 | 0.646 0.063 0.362 | 6 | 7.423 | -1.423 | 42.38 | 2.16 | 0.00 |
| Se15 | 1 | 0.838 0.741 0.962 | 6 | 7.365 | -1.365 | 37.94 | 2.08 | 0.00 |
| Se16 | 1 | 0.819 0.726 0.550 | 6 | 7.426 | -1.426 | 42.94 | 2.17 | 0.00 |
| N1 | 1 | 0.461 0.352 0.723 | 5 | 6.547 | -1.547 | 21.32 | 1.72 | -0.08 |
| N2 | 1 | 0.688 0.345 0.819 | 5 | 6.579 | -1.579 | 16.86 | 1.59 | -0.14 |
| N3 | 1 | 0.495 0.605 0.800 | 5 | 6.566 | -1.566 | 17.42 | 1.61 | -0.12 |
| N4 | 1 | 0.447 0.931 0.730 | 5 | 6.565 | -1.565 | 21.37 | 1.72 | -0.06 |
| N5 | 1 | 0.687 0.861 0.813 | 5 | 6.587 | -1.587 | 16.64 | 1.58 | -0.09 |
| N6 | 1 | 0.022 0.865 0.733 | 5 | 6.581 | -1.581 | 22.29 | 1.75 | -0.12 |
| N7 | 1 | 0.921 0.103 0.820 | 5 | 6.606 | -1.606 | 18.36 | 1.64 | -0.15 |
| N8 | 1 | 0.010 0.438 0.803 | 5 | 6.547 | -1.547 | 23.97 | 1.79 | -0.10 |

For an error bar the charges were found again in r²SCAN+U with lighter settings: 500 eV, a 1×1×1 mesh, a grid of 120×120×216 points and no rVV10.

```
* Integrated atomic properties
# Integrable properties 1 to 4
# Id   cp   ncp   Name  Z   mult     Volume            Pop             Lap          electrons
  1    1    1      N    7   --   1.43787400E+02  8.53389646E+00  7.71496636E-02  6.54408341E+00
  2    2    2      N    7   --   1.13516837E+02  8.54109116E+00 -2.97271467E+00  6.57311308E+00
  3    3    3      N    7   --   1.17537496E+02  8.52987585E+00 -5.40258363E-01  6.56292527E+00
  4    4    4      N    7   --   1.43958571E+02  8.52689215E+00 -5.32045229E-01  6.55988041E+00
  5    5    5      N    7   --   1.12214771E+02  8.55885308E+00  3.24443359E-01  6.58333321E+00
  6    6    6      N    7   --   1.50294850E+02  8.55482874E+00  4.36680745E-01  6.57929610E+00
  7    7    7      N    7   --   1.23881585E+02  8.57387645E+00  6.29602089E-01  6.60425636E+00
  8    8    8      N    7   --   1.61706093E+02  8.50278283E+00  1.87780564E+00  6.54231724E+00
  9    9    9      V    23  --   6.85349629E+01  2.02038969E+01  7.05241741E-02  1.13208070E+01
  10   10   10     V    23  --   6.79501847E+01  2.09867199E+01 -1.62597080E-01  1.13044148E+01
  11   11   11     V    23  --   7.53818366E+01  2.02009467E+01  3.62409331E+00  1.14061467E+01
  12   12   12     V    23  --   7.20680890E+01  2.53250613E+01  3.24743886E+00  1.13438547E+01
  13   13   13     Se   34  --   2.90351973E+02  3.41523491E+01 -2.29678562E+00  7.45517715E+00
  14   14   14     Se   34  --   2.95243499E+02  3.53061209E+01 -1.54305335E+01  7.45589285E+00
  15   15   15     Se   34  --   2.77433407E+02  3.38061548E+01 -9.41510462E+00  7.38932727E+00
  16   16   16     Se   34  --   2.83413611E+02  3.38582615E+01  7.15074501E-01  7.43680101E+00
  17   17   17     Se   34  --   2.85229243E+02  3.42566330E+01  3.10069879E+01  7.44812296E+00
  18   18   18     Se   34  --   2.83263106E+02  3.39049284E+01  2.59982683E+00  7.43369781E+00
  19   19   19     Se   34  --   2.77517322E+02  3.62080811E+01  2.55462395E+00  7.39664356E+00
  20   20   20     Se   34  --   2.85992546E+02  3.47164760E+01  6.48678056E-01  7.43961593E+00
  21   21   21     Se   34  --   2.89322307E+02  3.52488594E+01 -2.05452951E+00  7.45368911E+00
  22   22   22     Se   34  --   2.94160614E+02  3.42397065E+01 -1.31004668E+00  7.45839359E+00
  23   23   23     Se   34  --   2.36178281E+02  3.39132305E+01  3.70177476E+00  7.31883531E+00
  24   24   24     Se   34  --   2.85128196E+02  3.45743521E+01  3.13855976E-01  7.43743868E+00
  25   25   25     Se   34  --   2.88197523E+02  3.39058848E+01 -3.45347164E-02  7.45301423E+00
  26   26   26     Se   34  --   2.86846831E+02  3.38390247E+01  2.07190928E+00  7.44704167E+00
  27   27   27     Se   34  --   2.56573660E+02  3.39425809E+01 -1.78737403E-01  7.38372773E+00
  28   28   28     Se   34  --   2.90603725E+02  3.75959128E+01 -4.25652890E+00  7.45186908E+00
  29   29   29     Ba   56  --   1.89732539E+02  5.33792531E+01 -9.46439170E-01  8.55094087E+00
  30   30   30     Ba   56  --   1.86807891E+02  5.26301496E+01 -7.71352722E-01  8.56672877E+00
  31   31   31     Ba   56  --   1.88482952E+02  5.30954049E+01 -1.05819984E+00  8.56228227E+00
  32   32   32     Ba   56  --   1.90302072E+02  5.67130257E+01  6.82853634E+00  8.55873355E+00
  33   33   33     Ba   56  --   1.93754063E+02  5.39532231E+01 -3.26353908E-01  8.54007285E+00
  34   34   34     Ba   56  --   1.90682586E+02  5.28709780E+01  1.15758526E-02  8.54940512E+00
  35   35   35     Ba   56  --   1.90569701E+02  5.14539475E+01  5.62391638E-01  8.55193618E+00
  36   36   36     Ba   56  --   1.84138050E+02  5.23255852E+01  6.42904176E-01  8.56203249E+00
  37   37   37     Ba   56  --   1.83698573E+02  5.33765889E+01 -3.01732915E-01  8.61380575E+00
  38   38   38     Ba   56  --   2.07070392E+02  5.29030856E+01  1.38363150E+00  8.57440608E+00
  39   39   39     Ba   56  --   1.90907831E+02  5.41948090E+01 -1.13368353E+00  8.54920568E+00
  40   40   40     Ba   56  --   1.92775835E+02  5.48211165E+01  9.45936468E-01  8.54716319E+00
  41   41   41     Ba   56  --   1.84701681E+02  5.12147670E+01 -3.63215895E+00  8.55865509E+00
  42   42   42     Ba   56  --   1.83545017E+02  5.04972281E+01  1.06278905E+00  8.64059847E+00
  43   43   43     Ba   56  --   1.91899353E+02  5.45027175E+01  6.18612193E-01  8.53921989E+00
  44   44   44     Ba   56  --   1.90430313E+02  5.29487584E+01 -1.07912135E+00  8.54791390E+00
  45   45   45     Ba   56  --   1.95766267E+02  5.87243249E+01 -2.07718565E+00  8.54490468E+00
  46   46   46     Ba   56  --   1.88557254E+02  1.29001503E+02 -1.45416159E+01  8.60157962E+00
  47   47   47     Ba   56  --   1.97570441E+02  5.06512030E+01 -1.80863834E+00  8.52990634E+00
  48   48   48     Ba   56  --   1.93242309E+02  5.28207180E+01  9.04052250E-01  8.52679422E+00
------------------------------------------------------------------------------------------------
  Sum                            9.67092364E+03  1.85058567E+03 -3.54782870E-11  3.88000001E+02
```

critic2 took 10.0 s, reading the grids included, with 16 threads (AMD EPYC).

Then they were found with those settings in the hybrid HSE06, with no U.

```
       N       E                     dE             d eps       ncg     rms          rms(c)
DAV:   1    -0.361286725545E+03   -0.36129E+03   -0.16368E+01  1472   0.144E+01    0.548E+00
DAV:   2    -0.361389684444E+03   -0.10296E+00   -0.57931E-01  1904   0.403E+00    0.443E+00
DAV:   3    -0.361378979854E+03    0.10705E-01   -0.77402E-02  1776   0.102E+00    0.334E+00
DAV:   4    -0.361377411011E+03    0.15688E-02   -0.30379E-02  1552   0.558E-01    0.250E+00
DAV:   5    -0.361377696773E+03   -0.28576E-03   -0.10721E-02  1328   0.409E-01    0.187E+00
DAV:   6    -0.361377944675E+03   -0.24790E-03   -0.36844E-03   832   0.352E-01    0.141E+00
DAV:   7    -0.361378436084E+03   -0.49141E-03   -0.56628E-03  1056   0.334E-01    0.107E+00
DAV:   8    -0.361378870885E+03   -0.43480E-03   -0.21445E-03   832   0.314E-01    0.805E-01
DAV:   9    -0.361379120632E+03   -0.24975E-03   -0.13731E-03   768   0.265E-01    0.610E-01
DAV:  10    -0.361379327756E+03   -0.20712E-03   -0.15575E-03   832   0.278E-01    0.464E-01
DAV:  11    -0.361379466910E+03   -0.13915E-03   -0.99966E-04   768   0.265E-01    0.353E-01
DAV:  12    -0.361379593322E+03   -0.12641E-03   -0.11480E-03   832   0.261E-01    0.269E-01
DAV:  13    -0.361379704971E+03   -0.11165E-03   -0.96183E-04   800   0.241E-01    0.207E-01
DAV:  14    -0.361379778173E+03   -0.73202E-04   -0.60207E-04   720   0.227E-01
   1 F= -.36137978E+03 E0= -.36137978E+03  d E =-.412487E-12  mag=     4.0000
```

```
* Integrated atomic properties
# Integrable properties 1 to 4
# Id   cp   ncp   Name  Z   mult     Volume            Pop             Lap          electrons
  1    1    1      N    7   --   1.44044963E+02  8.54337664E+00 -1.42808127E-02  6.55171177E+00
  2    2    2      N    7   --   1.13559549E+02  8.53982784E+00 -2.95299598E+00  6.57069203E+00
  3    3    3      N    7   --   1.17727913E+02  8.53666611E+00 -3.19727239E-01  6.56809294E+00
  4    4    4      N    7   --   1.44320329E+02  8.53782319E+00 -4.87683511E-01  6.56871041E+00
  5    5    5      N    7   --   1.12544540E+02  8.56871636E+00  3.16427123E-01  6.59230482E+00
  6    6    6      N    7   --   1.50240789E+02  8.55884817E+00  7.09088860E-01  6.58227644E+00
  7    7    7      N    7   --   1.23674751E+02  8.57168685E+00  7.94138002E-01  6.60161245E+00
  8    8    8      N    7   --   1.61449370E+02  8.50395208E+00  1.77663216E+00  6.54222343E+00
  9    9    9      V    23  --   6.99704886E+01  2.02329696E+01  7.37802389E-02  1.13490393E+01
  10   10   10     V    23  --   6.92207392E+01  2.10112686E+01 -2.38107461E-01  1.13285344E+01
  11   11   11     V    23  --   7.62229929E+01  2.02179968E+01  3.34773326E+00  1.14229785E+01
  12   12   12     V    23  --   7.36947455E+01  2.53503072E+01  2.99291796E+00  1.13687118E+01
  13   13   13     Se   34  --   2.90818549E+02  3.41512119E+01 -2.33239577E+00  7.45440434E+00
  14   14   14     Se   34  --   2.95825556E+02  3.53059864E+01 -1.44742441E+01  7.45682474E+00
  15   15   15     Se   34  --   2.77817487E+02  3.38033610E+01 -9.34025211E+00  7.38435460E+00
  16   16   16     Se   34  --   2.83998386E+02  3.38573401E+01  7.13232303E-01  7.43652687E+00
  17   17   17     Se   34  --   2.85670660E+02  3.42552267E+01  2.98091689E+01  7.44719892E+00
  18   18   18     Se   34  --   2.83776146E+02  3.39048894E+01  2.51076661E+00  7.43476472E+00
  19   19   19     Se   34  --   2.77788167E+02  3.62047015E+01  3.16457689E+00  7.39068963E+00
  20   20   20     Se   34  --   2.86603459E+02  3.47153982E+01  6.76636490E-01  7.43926539E+00
  21   21   21     Se   34  --   2.89815862E+02  3.52479289E+01 -2.04840655E+00  7.45317524E+00
  22   22   22     Se   34  --   2.94718662E+02  3.42391215E+01 -1.23587929E+00  7.45891645E+00
  23   23   23     Se   34  --   2.36245184E+02  3.39067441E+01  3.35716090E+00  7.31087191E+00
  24   24   24     Se   34  --   2.85764826E+02  3.45730130E+01  2.60011963E-01  7.43694992E+00
  25   25   25     Se   34  --   2.88673735E+02  3.39044964E+01 -1.13600069E-01  7.45215307E+00
  26   26   26     Se   34  --   2.87341158E+02  3.38381185E+01  2.15176646E+00  7.44722189E+00
  27   27   27     Se   34  --   2.56792129E+02  3.39374201E+01 -6.95744219E-01  7.37719030E+00
  28   28   28     Se   34  --   2.91174405E+02  3.75940269E+01 -4.33618518E+00  7.45059126E+00
  29   29   29     Ba   56  --   1.89247672E+02  5.33784497E+01 -9.13002260E-01  8.55149258E+00
  30   30   30     Ba   56  --   1.86281627E+02  5.26282929E+01 -7.86106529E-01  8.56574098E+00
  31   31   31     Ba   56  --   1.87777971E+02  5.30893383E+01 -9.79991436E-01  8.55608883E+00
  32   32   32     Ba   56  --   1.89297987E+02  5.66993957E+01  7.10430977E+00  8.54484857E+00
  33   33   33     Ba   56  --   1.93142704E+02  5.39477133E+01 -3.14528094E-01  8.53570689E+00
  34   34   34     Ba   56  --   1.90195893E+02  5.28701957E+01 -6.22102061E-02  8.54997199E+00
  35   35   35     Ba   56  --   1.90053137E+02  5.14524715E+01  5.44344294E-01  8.55139097E+00
  36   36   36     Ba   56  --   1.83384443E+02  5.23183909E+01  3.63186187E-01  8.55447504E+00
  37   37   37     Ba   56  --   1.82813039E+02  5.33669266E+01 -3.41106963E-02  8.60350153E+00
  38   38   38     Ba   56  --   2.06629579E+02  5.28980500E+01  1.31546073E+00  8.57117394E+00
  39   39   39     Ba   56  --   1.90411058E+02  5.41938624E+01 -1.07552612E+00  8.54954511E+00
  40   40   40     Ba   56  --   1.92208694E+02  5.48190577E+01  8.04335993E-01  8.54595458E+00
  41   41   41     Ba   56  --   1.83924926E+02  5.12081037E+01 -2.72294983E+00  8.55134758E+00
  42   42   42     Ba   56  --   1.82581836E+02  5.04859418E+01  1.04042553E+00  8.62880406E+00
  43   43   43     Ba   56  --   1.91243583E+02  5.44970947E+01  6.24560678E-01  8.53434856E+00
  44   44   44     Ba   56  --   1.89941379E+02  5.29478754E+01 -9.94224725E-01  8.54837350E+00
  45   45   45     Ba   56  --   1.95192720E+02  5.87224884E+01 -1.98919370E+00  8.54384714E+00
  46   46   46     Ba   56  --   1.87861854E+02  1.28994401E+02 -1.45164250E+01  8.59512042E+00
  47   47   47     Ba   56  --   1.96572381E+02  5.06390557E+01 -2.34742889E+00  8.51747626E+00
  48   48   48     Ba   56  --   1.92665609E+02  5.28157386E+01  8.74538520E-01  8.52280508E+00
------------------------------------------------------------------------------------------------
  Sum                            9.67092364E+03  1.85058527E+03 -6.48556764E-11  3.88000001E+02
```

The error bar is the root of the sum of the squares of the two changes in each element's mean. It covers the settings and the choice between these two functionals, and not the choice of how to divide space.

| Element | First run (e) | Lighter settings (e) | HSE06 (e) | ± |
| --- | --- | --- | --- | --- |
| Ba | +1.420 | +1.439 | +1.444 | 0.020 |
| V | +1.664 | +1.656 | +1.633 | 0.025 |
| Se | -1.405 | -1.429 | -1.427 | 0.024 |
| N | -1.572 | -1.569 | -1.572 | 0.005 |

Hirshfeld's rule divides space otherwise. It shares the density at each point among the atoms in proportion to their free, neutral densities, and usually gives smaller charges. Here it was applied to the smooth valence density of the first run.

```
* Integrated atomic properties
# Integrable properties 1 to 4
# Id   cp   ncp   Name  Z   mult     Volume            Pop             Lap          electrons
  1    1    1      N    7   --   7.16094625E+01  7.44362393E+00 -1.74161800E+00  5.45021514E+00
  2    2    2      N    7   --   6.11770625E+01  7.38170349E+00 -1.81792320E+00  5.38922984E+00
  3    3    3      N    7   --   6.24909293E+01  7.41402730E+00 -1.77923816E+00  5.39587553E+00
  4    4    4      N    7   --   7.19420854E+01  7.45478755E+00 -1.77532102E+00  5.44481974E+00
  5    5    5      N    7   --   6.11635008E+01  7.43592713E+00 -1.81080469E+00  5.39934739E+00
  6    6    6      N    7   --   7.27793351E+01  7.42682483E+00 -1.73722553E+00  5.44330927E+00
  7    7    7      N    7   --   6.34165631E+01  7.39832366E+00 -1.76930329E+00  5.39074654E+00
  8    8    8      N    7   --   7.51718656E+01  7.41557074E+00 -1.72150105E+00  5.43420232E+00
  9    9    9      V    23  --   1.34420108E+02  2.17176965E+01  1.32463077E+00  1.27110812E+01
  10   10   10     V    23  --   1.33913711E+02  2.34762574E+01  1.27930992E+00  1.27078051E+01
  11   11   11     V    23  --   1.36623913E+02  2.91860379E+01  1.12928047E+00  1.27342772E+01
  12   12   12     V    23  --   1.34997964E+02  2.34480278E+01  1.28052432E+00  1.27219161E+01
  13   13   13     Se   34  --   1.78149434E+02  3.27834482E+01 -1.82176519E+00  6.32507510E+00
  14   14   14     Se   34  --   1.80277032E+02  3.52500343E+01 -1.82153238E+00  6.32748448E+00
  15   15   15     Se   34  --   1.71139595E+02  3.31022528E+01 -1.77315602E+00  6.23760897E+00
  16   16   16     Se   34  --   1.74080415E+02  3.29113597E+01 -1.84148897E+00  6.31624789E+00
  17   17   17     Se   34  --   1.76008273E+02  3.33398595E+01 -1.83099219E+00  6.32255703E+00
  18   18   18     Se   34  --   1.75650498E+02  5.59272825E+01 -1.95160631E+00  6.31824204E+00
  19   19   19     Se   34  --   1.70750145E+02  3.75440576E+01 -1.82398318E+00  6.23387438E+00
  20   20   20     Se   34  --   1.74598237E+02  3.42718335E+01 -1.85345039E+00  6.30978838E+00
  21   21   21     Se   34  --   1.77866652E+02  3.47695697E+01 -1.82889901E+00  6.32502424E+00
  22   22   22     Se   34  --   1.79595049E+02  3.27665314E+01 -1.81439325E+00  6.32813025E+00
  23   23   23     Se   34  --   1.57066509E+02  3.49336639E+01 -1.71883728E+00  6.24189076E+00
  24   24   24     Se   34  --   1.74298092E+02  3.30386723E+01 -1.85291018E+00  6.30851830E+00
  25   25   25     Se   34  --   1.77236078E+02  3.35839705E+01 -1.82744611E+00  6.32572073E+00
  26   26   26     Se   34  --   1.76921103E+02  3.58129122E+01 -1.83834006E+00  6.32617774E+00
  27   27   27     Se   34  --   1.63481550E+02  3.36440314E+01 -1.77857862E+00  6.25397539E+00
  28   28   28     Se   34  --   1.76177051E+02  3.32121909E+01 -1.84784347E+00  6.31551262E+00
  29   29   29     Ba   56  --   3.01482219E+02  5.66800379E+01  1.87270981E+00  9.68295667E+00
  30   30   30     Ba   56  --   2.93221754E+02  5.57082005E+01  1.86135172E+00  9.69098880E+00
  31   31   31     Ba   56  --   2.85436161E+02  5.34176314E+01  1.94977100E+00  9.64843211E+00
  32   32   32     Ba   56  --   2.77782024E+02  5.32650810E+01  2.06834811E+00  9.59855580E+00
  33   33   33     Ba   56  --   2.98840387E+02  5.36672714E+01  1.86466939E+00  9.63080573E+00
  34   34   34     Ba   56  --   3.02570719E+02  5.33817360E+01  1.86195197E+00  9.67921164E+00
  35   35   35     Ba   56  --   3.00521430E+02  5.39191098E+01  1.83596277E+00  9.67785439E+00
  36   36   36     Ba   56  --   2.69081760E+02  5.37588916E+01  2.03742748E+00  9.64220020E+00
  37   37   37     Ba   56  --   2.57527385E+02  5.40573382E+01  2.10246354E+00  9.63263516E+00
  38   38   38     Ba   56  --   3.10742511E+02  5.39322448E+01  1.69203515E+00  9.60603811E+00
  39   39   39     Ba   56  --   3.03029313E+02  5.72074890E+01  1.86082851E+00  9.67811945E+00
  40   40   40     Ba   56  --   3.05942086E+02  5.52964259E+01  1.84944020E+00  9.66964125E+00
  41   41   41     Ba   56  --   2.70623167E+02  5.37345960E+01  2.03405786E+00  9.64438807E+00
  42   42   42     Ba   56  --   2.54835503E+02  5.41576530E+01  2.08646935E+00  9.64605599E+00
  43   43   43     Ba   56  --   2.97896799E+02  5.44062051E+01  1.90038933E+00  9.63978033E+00
  44   44   44     Ba   56  --   3.03102839E+02  5.37755141E+01  1.86931700E+00  9.67986907E+00
  45   45   45     Ba   56  --   3.08240037E+02  5.55596998E+01  1.80337864E+00  9.65881771E+00
  46   46   46     Ba   56  --   2.81659254E+02  5.38280392E+01  1.90215125E+00  9.66568912E+00
  47   47   47     Ba   56  --   2.89522466E+02  5.37071897E+01  2.03253804E+00  9.57337625E+00
  48   48   48     Ba   56  --   2.95863611E+02  5.35618114E+01  1.87915097E+00  9.61593042E+00
------------------------------------------------------------------------------------------------
  Sum                            9.67092364E+03  1.81111264E+03  2.52293297E-10  3.88000000E+02
```

critic2 took 35.4 s, reading the grids included, with 16 threads (AMD EPYC).

| Element | Valence | Mean N | Hirshfeld charge (e) | Bader charge (e) |
| --- | --- | --- | --- | --- |
| Ba | 10 | 9.648 | +0.352 | +1.420 |
| V | 13 | 12.719 | +0.281 | +1.664 |
| Se | 6 | 6.301 | -0.301 | -1.405 |
| N | 5 | 5.418 | -0.418 | -1.572 |

The nominal charges are oxidation states that were assumed with the composition, and not calculated, so they need not be this structure's. Against them the mean Bader charges are Ba +1.42 for +2 (71%), V +1.66 for +4 (42%), Se -1.41 for -2 (70%) and N -1.57 for -3 (52%).

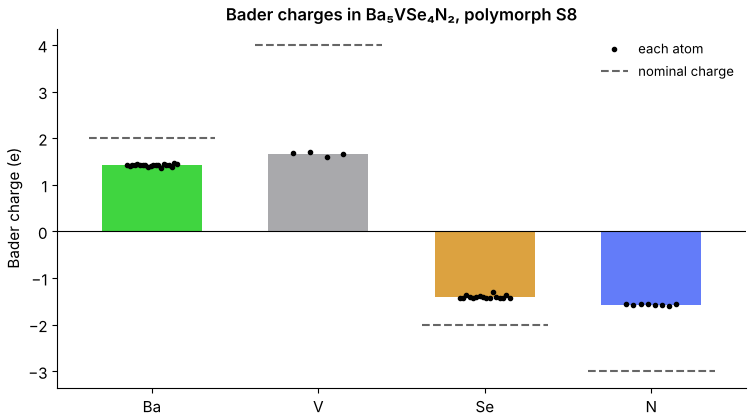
The Bader charge of each atom (dots) and each element's mean (bars), with the assumed nominal charges (dashed).

Neighbours are pairs with no third atom in the sphere that they span, and within 1.2 times either atom's nearest distance, with each distance scaled by the two covalent radii. A contact with under a fifth of the density of the densest one between the same elements is left out, as is one whose line dips twice. Along each pair's straight line the density of all electrons was interpolated, and its least value found. That lies close to the bond critical point of an unbent bond. It is low where closed shells touch, and higher where electrons are shared. Its place divides the distance into two radii.

| Pair | Distance (Å) | In the cell | Least density (e/Å³) | First radius (Å) | Second radius (Å) |
| --- | --- | --- | --- | --- | --- |
| V1–N1 | 1.730 | 1 | 1.381 | 0.90 | 0.83 |
| V4–N8 | 1.733 | 1 | 1.378 | 0.90 | 0.83 |
| V3–N6 | 1.738 | 1 | 1.351 | 0.90 | 0.83 |
| V2–N4 | 1.741 | 1 | 1.348 | 0.91 | 0.84 |
| V2–N5 | 1.796 | 1 | 1.130 | 0.92 | 0.88 |
| V1–N3 | 1.834 | 1 | 1.015 | 0.94 | 0.90 |
| V3–N7 | 1.843 | 1 | 0.994 | 0.94 | 0.90 |
| V1–N2 | 1.869 | 1 | 0.931 | 0.93 | 0.93 |
| V4–N2 | 1.878 | 1 | 0.910 | 0.94 | 0.94 |
| V4–N7 | 1.878 | 1 | 0.901 | 0.94 | 0.94 |
| V2–N3 | 1.887 | 1 | 0.887 | 0.94 | 0.94 |
| V3–N5 | 1.982 | 1 | 0.708 | 0.97 | 1.01 |
| V4–Se11 | 2.484 | 1 | 0.416 | 1.09 | 1.39 |
| V2–Se3 | 2.609 | 1 | 0.324 | 1.15 | 1.46 |
| V1–Se7 | 2.636 | 1 | 0.307 | 1.16 | 1.48 |
| V3–Se15 | 2.675 | 1 | 0.273 | 1.15 | 1.52 |
| Ba19–N1 | 2.708 | 1 | 0.235 | 1.46 | 1.25 |
| Ba14–N5 | 2.736 | 1 | 0.236 | 1.45 | 1.29 |
| Ba15–N1 | 2.743 | 1 | 0.227 | 1.45 | 1.29 |
| Ba4–N6 | 2.750 | 1 | 0.220 | 1.49 | 1.26 |
| Ba14–N2 | 2.778 | 1 | 0.214 | 1.47 | 1.31 |
| Ba19–N4 | 2.791 | 1 | 0.201 | 1.51 | 1.28 |
| Ba9–N2 | 2.809 | 1 | 0.202 | 1.49 | 1.32 |
| Ba20–N4 | 2.816 | 1 | 0.198 | 1.49 | 1.32 |
| Ba4–N8 | 2.827 | 1 | 0.199 | 1.50 | 1.33 |
| Ba14–N1 | 2.830 | 1 | 0.200 | 1.50 | 1.33 |
| Ba4–N3 | 2.832 | 1 | 0.196 | 1.50 | 1.33 |
| Ba9–N8 | 2.834 | 1 | 0.195 | 1.50 | 1.33 |
| Ba9–N5 | 2.855 | 1 | 0.186 | 1.51 | 1.34 |
| Ba9–N3 | 2.858 | 1 | 0.184 | 1.51 | 1.34 |
| Ba5–N6 | 2.867 | 1 | 0.179 | 1.52 | 1.35 |
| Ba9–N6 | 2.873 | 1 | 0.188 | 1.52 | 1.35 |
| Ba3–N8 | 2.909 | 1 | 0.166 | 1.54 | 1.37 |
| Ba19–N7 | 2.912 | 1 | 0.165 | 1.54 | 1.37 |
| Ba14–N4 | 2.942 | 1 | 0.163 | 1.56 | 1.38 |
| Ba8–N3 | 2.988 | 1 | 0.158 | 1.58 | 1.40 |
| Ba13–N5 | 3.004 | 1 | 0.143 | 1.59 | 1.41 |
| Ba14–N7 | 3.025 | 1 | 0.140 | 1.60 | 1.42 |
| Ba2–Se11 | 3.057 | 1 | 0.202 | 1.53 | 1.53 |
| Ba14–Se4 | 3.130 | 1 | 0.188 | 1.53 | 1.60 |
| Ba18–Se15 | 3.155 | 1 | 0.180 | 1.55 | 1.61 |
| Ba10–Se6 | 3.169 | 1 | 0.179 | 1.55 | 1.62 |
| Ba4–Se12 | 3.179 | 1 | 0.173 | 1.56 | 1.62 |
| Ba3–Se11 | 3.181 | 1 | 0.171 | 1.56 | 1.62 |
| Ba18–Se11 | 3.207 | 1 | 0.164 | 1.57 | 1.64 |
| Ba1–Se4 | 3.209 | 1 | 0.164 | 1.57 | 1.64 |
| Ba3–Se15 | 3.212 | 1 | 0.163 | 1.57 | 1.64 |
| Ba9–Se16 | 3.213 | 1 | 0.162 | 1.57 | 1.64 |
| Ba10–Se8 | 3.219 | 1 | 0.164 | 1.58 | 1.64 |
| Ba10–Se4 | 3.227 | 1 | 0.161 | 1.58 | 1.65 |
| Ba5–Se8 | 3.232 | 1 | 0.159 | 1.58 | 1.65 |
| Ba19–Se8 | 3.239 | 1 | 0.155 | 1.59 | 1.65 |
| Ba18–Se5 | 3.241 | 1 | 0.157 | 1.59 | 1.65 |
| Ba10–Se12 | 3.245 | 1 | 0.156 | 1.59 | 1.65 |
| Ba12–Se13 | 3.252 | 1 | 0.154 | 1.59 | 1.66 |
| Ba2–Se14 | 3.253 | 1 | 0.154 | 1.59 | 1.66 |
| Ba7–Se15 | 3.254 | 1 | 0.146 | 1.59 | 1.66 |
| Ba10–Se16 | 3.254 | 1 | 0.155 | 1.59 | 1.66 |
| Ba17–Se13 | 3.254 | 1 | 0.153 | 1.59 | 1.66 |
| Ba17–Se9 | 3.255 | 1 | 0.153 | 1.59 | 1.66 |
| Ba8–Se15 | 3.258 | 1 | 0.152 | 1.60 | 1.66 |
| Ba11–Se2 | 3.259 | 1 | 0.152 | 1.60 | 1.66 |
| Ba3–Se7 | 3.260 | 1 | 0.152 | 1.60 | 1.66 |
| Ba6–Se14 | 3.260 | 1 | 0.151 | 1.60 | 1.66 |
| Ba6–Se2 | 3.262 | 1 | 0.151 | 1.60 | 1.66 |
| Ba11–Se14 | 3.263 | 1 | 0.151 | 1.60 | 1.66 |
| Ba12–Se1 | 3.263 | 1 | 0.151 | 1.60 | 1.66 |
| Ba16–Se14 | 3.266 | 1 | 0.150 | 1.60 | 1.67 |
| Ba17–Se1 | 3.266 | 1 | 0.151 | 1.60 | 1.67 |
| Ba15–Se12 | 3.267 | 1 | 0.149 | 1.60 | 1.67 |
| Ba13–Se11 | 3.268 | 1 | 0.147 | 1.60 | 1.67 |
| Ba16–Se2 | 3.268 | 1 | 0.150 | 1.60 | 1.67 |
| Ba12–Se9 | 3.270 | 1 | 0.149 | 1.60 | 1.67 |
| Ba12–Se5 | 3.271 | 1 | 0.149 | 1.60 | 1.67 |
| Ba5–Se12 | 3.272 | 1 | 0.148 | 1.60 | 1.67 |
| Ba1–Se2 | 3.273 | 1 | 0.148 | 1.60 | 1.67 |
| Ba6–Se10 | 3.273 | 1 | 0.148 | 1.60 | 1.67 |
| Ba17–Se5 | 3.274 | 1 | 0.148 | 1.60 | 1.67 |
| Ba1–Se14 | 3.275 | 1 | 0.147 | 1.60 | 1.67 |
| Ba16–Se16 | 3.275 | 1 | 0.146 | 1.60 | 1.67 |
| Ba11–Se10 | 3.276 | 1 | 0.148 | 1.61 | 1.67 |
| Ba7–Se13 | 3.277 | 1 | 0.147 | 1.61 | 1.67 |
| Ba8–Se11 | 3.277 | 1 | 0.143 | 1.61 | 1.67 |
| Ba11–Se6 | 3.277 | 1 | 0.147 | 1.61 | 1.67 |
| Ba5–Se4 | 3.279 | 1 | 0.146 | 1.61 | 1.67 |
| Ba15–Se8 | 3.279 | 1 | 0.145 | 1.61 | 1.67 |
| Ba16–Se10 | 3.281 | 1 | 0.146 | 1.61 | 1.67 |
| Ba7–Se1 | 3.282 | 1 | 0.145 | 1.61 | 1.67 |
| Ba7–Se5 | 3.282 | 1 | 0.145 | 1.61 | 1.67 |
| Ba1–Se10 | 3.283 | 1 | 0.146 | 1.61 | 1.67 |
| Ba1–Se6 | 3.284 | 1 | 0.144 | 1.61 | 1.67 |
| Ba6–Se6 | 3.284 | 1 | 0.145 | 1.61 | 1.67 |
| Ba2–Se9 | 3.287 | 1 | 0.144 | 1.61 | 1.68 |
| Ba16–Se6 | 3.287 | 1 | 0.144 | 1.61 | 1.68 |
| Ba7–Se9 | 3.289 | 1 | 0.144 | 1.61 | 1.68 |
| Ba2–Se5 | 3.291 | 1 | 0.142 | 1.61 | 1.68 |
| Ba2–Se1 | 3.291 | 1 | 0.143 | 1.61 | 1.68 |
| Ba2–Se13 | 3.291 | 1 | 0.143 | 1.61 | 1.68 |
| Ba11–Se12 | 3.291 | 1 | 0.141 | 1.61 | 1.68 |
| Ba13–Se7 | 3.293 | 1 | 0.142 | 1.61 | 1.68 |
| Ba15–Se16 | 3.295 | 1 | 0.141 | 1.61 | 1.68 |
| Ba6–Se8 | 3.296 | 1 | 0.140 | 1.62 | 1.68 |
| Ba5–Se16 | 3.305 | 1 | 0.141 | 1.62 | 1.69 |
| Ba16–Se5 | 3.307 | 1 | 0.138 | 1.62 | 1.69 |
| Ba7–Se10 | 3.309 | 1 | 0.140 | 1.62 | 1.69 |
| Ba20–Se12 | 3.309 | 1 | 0.139 | 1.62 | 1.69 |
| Ba18–Se3 | 3.314 | 1 | 0.138 | 1.62 | 1.69 |
| Ba18–Se7 | 3.316 | 1 | 0.136 | 1.62 | 1.69 |
| Ba20–Se8 | 3.322 | 1 | 0.135 | 1.63 | 1.69 |
| Ba20–Se16 | 3.326 | 1 | 0.134 | 1.63 | 1.70 |
| Ba1–Se9 | 3.328 | 1 | 0.135 | 1.63 | 1.70 |
| Ba6–Se13 | 3.331 | 1 | 0.133 | 1.63 | 1.70 |
| Ba12–Se6 | 3.334 | 1 | 0.131 | 1.63 | 1.70 |
| Ba8–Se13 | 3.336 | 1 | 0.133 | 1.63 | 1.70 |
| Ba15–Se4 | 3.338 | 1 | 0.132 | 1.64 | 1.70 |
| Ba17–Se2 | 3.342 | 1 | 0.132 | 1.64 | 1.70 |
| Ba11–Se1 | 3.346 | 1 | 0.130 | 1.64 | 1.71 |
| Ba13–Se3 | 3.346 | 1 | 0.129 | 1.64 | 1.71 |
| Ba20–Se4 | 3.346 | 1 | 0.131 | 1.64 | 1.71 |
| Ba13–Se1 | 3.354 | 1 | 0.128 | 1.64 | 1.71 |
| Ba13–Se15 | 3.356 | 1 | 0.127 | 1.64 | 1.71 |
| Ba8–Se3 | 3.367 | 1 | 0.125 | 1.65 | 1.72 |
| Ba3–Se9 | 3.369 | 1 | 0.125 | 1.65 | 1.72 |
| Ba12–Se3 | 3.383 | 1 | 0.116 | 1.66 | 1.73 |
| Ba20–Se14 | 3.386 | 1 | 0.120 | 1.66 | 1.73 |
| Ba3–Se3 | 3.412 | 1 | 0.117 | 1.67 | 1.74 |
| Ba8–Se7 | 3.412 | 1 | 0.117 | 1.67 | 1.74 |
| Ba15–Se10 | 3.478 | 1 | 0.103 | 1.70 | 1.77 |
| Ba5–Se2 | 3.557 | 1 | 0.090 | 1.74 | 1.81 |
| Ba17–Se7 | 3.569 | 1 | 0.086 | 1.75 | 1.82 |
| Ba14–V3 | 3.274 | 1 | 0.122 | 1.70 | 1.57 |
| Ba8–V1 | 3.292 | 1 | 0.097 | 1.74 | 1.55 |
| Ba9–V3 | 3.320 | 1 | 0.110 | 1.73 | 1.59 |
| Ba9–V1 | 3.344 | 1 | 0.122 | 1.71 | 1.64 |
| Ba9–V2 | 3.358 | 1 | 0.118 | 1.71 | 1.65 |
| Ba4–V2 | 3.371 | 1 | 0.102 | 1.75 | 1.62 |
| Ba13–V3 | 3.558 | 1 | 0.071 | 1.85 | 1.71 |
| Ba13–V4 | 3.629 | 1 | 0.065 | 1.85 | 1.78 |
| Ba3–Ba4 | 3.672 | 1 | 0.053 | 1.84 | 1.84 |
| Ba18–Ba19 | 3.775 | 1 | 0.044 | 1.89 | 1.89 |
| Ba13–Ba14 | 3.803 | 1 | 0.044 | 1.90 | 1.90 |
| Ba8–Ba9 | 3.854 | 1 | 0.040 | 1.93 | 1.93 |
| Ba14–Ba20 | 3.997 | 1 | 0.037 | 2.00 | 2.00 |
| Ba10–Ba9 | 4.340 | 1 | 0.025 | 2.17 | 2.17 |
| Ba13–Ba18 | 4.403 | 1 | 0.030 | 2.20 | 2.20 |
| Ba15–Ba4 | 4.435 | 1 | 0.026 | 2.22 | 2.22 |
| Ba1–Ba2 | 4.439 | 1 | 0.029 | 2.22 | 2.22 |
| Ba18–Ba3 | 4.467 | 1 | 0.032 | 2.23 | 2.23 |
| Ba11–Ba2 | 4.478 | 1 | 0.029 | 2.24 | 2.24 |
| Ba10–Ba6 | 4.482 | 1 | 0.033 | 2.29 | 2.20 |
| Ba2–Ba6 | 4.494 | 1 | 0.030 | 2.25 | 2.25 |
| Ba14–Ba5 | 4.495 | 1 | 0.027 | 2.29 | 2.20 |
| Ba10–Ba16 | 4.503 | 1 | 0.032 | 2.25 | 2.25 |
| Ba16–Ba2 | 4.528 | 1 | 0.030 | 2.26 | 2.26 |
| Ba3–Ba8 | 4.532 | 1 | 0.033 | 2.27 | 2.27 |
| Ba10–Ba11 | 4.535 | 1 | 0.033 | 2.31 | 2.22 |
| Ba20–Ba5 | 4.577 | 1 | 0.030 | 2.29 | 2.29 |
| Ba1–Ba7 | 4.582 | 1 | 0.029 | 2.29 | 2.29 |
| Ba15–Ba20 | 4.587 | 1 | 0.029 | 2.29 | 2.29 |
| Ba1–Ba16 | 4.593 | 1 | 0.032 | 2.30 | 2.30 |
| Ba12–Ba8 | 4.595 | 1 | 0.028 | 2.30 | 2.30 |
| Ba13–Ba8 | 4.595 | 1 | 0.027 | 2.30 | 2.30 |
| Ba17–Ba18 | 4.598 | 1 | 0.026 | 2.25 | 2.34 |

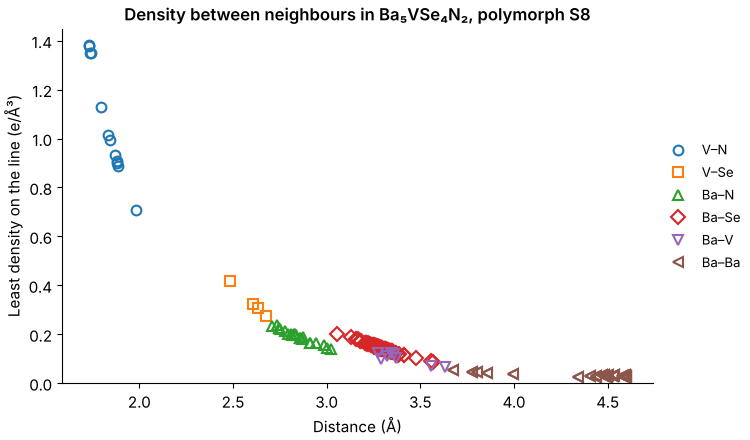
The least electron density on the straight line between each pair of neighbours, against their distance.

This is the density in e/Å³ along the densest contact of each pair of elements, against the share of the way from the first atom to the second.

| Share | V–N, 1.73 Å | V–Se, 2.48 Å | Ba–N, 2.74 Å | Ba–Se, 3.06 Å | Ba–V, 3.34 Å | Ba–Ba, 3.67 Å |
| --- | --- | --- | --- | --- | --- | --- |
| 0.15 | 20.6 | 11.6 | 24.7 | 15.6 | 10.3 | 6.57 |
| 0.20 | 12.3 | 6.57 | 6.76 | 4.1 | 2.9 | 2.19 |
| 0.25 | 9.03 | 3.04 | 2.67 | 1.93 | 1.48 | 1.15 |
| 0.30 | 5.81 | 1.36 | 1.54 | 1.13 | 0.81 | 0.576 |
| 0.35 | 3.55 | 0.689 | 0.948 | 0.646 | 0.421 | 0.27 |
| 0.40 | 2.27 | 0.458 | 0.57 | 0.37 | 0.227 | 0.127 |
| 0.45 | 1.63 | 0.416 | 0.354 | 0.238 | 0.145 | 0.0681 |
| 0.50 | 1.4 | 0.457 | 0.254 | 0.202 | 0.122 | 0.053 |
| 0.55 | 1.42 | 0.549 | 0.24 | 0.232 | 0.13 | 0.0695 |
| 0.60 | 1.64 | 0.695 | 0.297 | 0.32 | 0.158 | 0.13 |
| 0.65 | 2.01 | 0.903 | 0.431 | 0.475 | 0.212 | 0.275 |
| 0.70 | 2.52 | 1.24 | 0.687 | 0.72 | 0.344 | 0.582 |
| 0.75 | 3.14 | 2.1 | 1.14 | 1.12 | 0.786 | 1.16 |
| 0.80 | 3.85 | 5.75 | 1.87 | 2.23 | 2.29 | 2.2 |
| 0.85 | 5.61 | 22.8 | 2.89 | 8.62 | 6.67 | 6.57 |

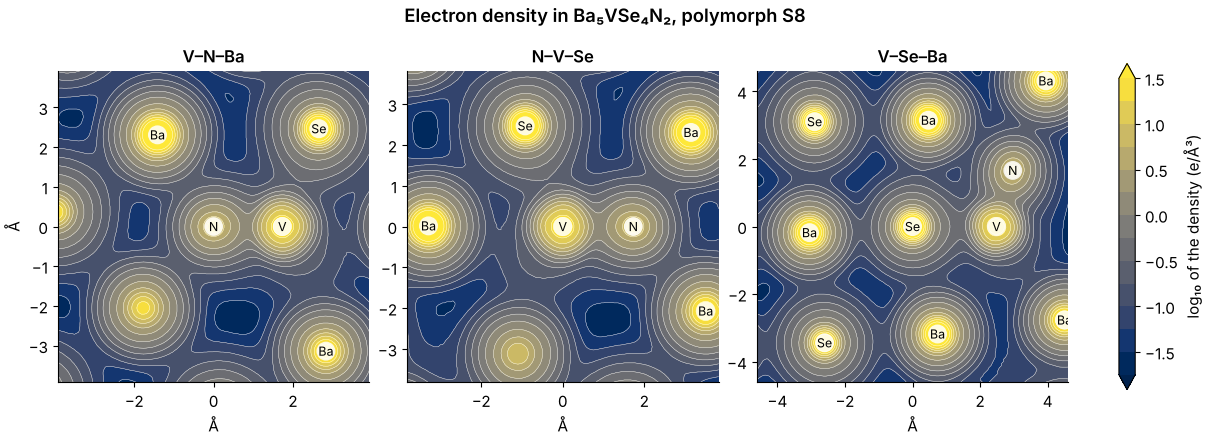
The density of all electrons in planes through V–N–Ba, N–V–Se and V–Se–Ba, with contours a quarter of a decade apart. Atoms within 0.35 Å of a plane are labelled.

The electron localisation function, ELF, is near 1 where electrons pair, 0.5 in a uniform gas, and near 0 between closed shells. It was found from the smooth valence orbitals, as the mean of the two spins', on a grid of 56×56×108 points, so it is only qualitative near a nucleus, and means nothing inside the cores. These are its values along the same lines.

| Share | V–N | V–Se | Ba–N | Ba–Se | Ba–V | Ba–Ba |
| --- | --- | --- | --- | --- | --- | --- |
| 0.25 | 0.74 | 0.66 | 0.87 | 0.90 | 0.89 | 0.90 |
| 0.30 | 0.70 | 0.43 | 0.88 | 0.88 | 0.83 | 0.84 |
| 0.35 | 0.59 | 0.20 | 0.83 | 0.78 | 0.61 | 0.68 |
| 0.40 | 0.44 | 0.15 | 0.65 | 0.47 | 0.25 | 0.28 |
| 0.45 | 0.34 | 0.32 | 0.33 | 0.20 | 0.09 | 0.05 |
| 0.50 | 0.37 | 0.57 | 0.14 | 0.14 | 0.08 | 0.02 |
| 0.55 | 0.52 | 0.78 | 0.14 | 0.33 | 0.12 | 0.06 |
| 0.60 | 0.69 | 0.84 | 0.33 | 0.62 | 0.13 | 0.30 |
| 0.65 | 0.79 | 0.86 | 0.60 | 0.80 | 0.12 | 0.69 |
| 0.70 | 0.81 | 0.84 | 0.76 | 0.85 | 0.13 | 0.85 |
| 0.75 | 0.76 | 0.80 | 0.82 | 0.85 | 0.28 | 0.90 |

| Pair | Mean ELF where the density is least |
| --- | --- |
| V–N | 0.34 |
| V–Se | 0.23 |
| Ba–N | 0.11 |
| Ba–Se | 0.12 |
| Ba–V | 0.07 |
| Ba–Ba | 0.03 |

Its maxima above 0.6 that lie over 0.45 Å from every nucleus mark bonding pairs, lone pairs, or the closed outer shell of an anion or a cation. One this close to a heavy atom can lie inside its core. In a void with almost no density the function is unreliable. Those over 0.5 Å beyond the nearest atom's covalent radius aren't listed. This is the highest beside each site.

| Nearest site | ELF | Fractional position | Distance (Å) | Next nearest | Its distance (Å) |
| --- | --- | --- | --- | --- | --- |
| Ba9 | 0.92 | 0.804 0.625 0.787 | 0.85 | N5 | 2.53 |
| Ba14 | 0.92 | 0.625 0.125 0.769 | 0.84 | N5 | 2.50 |
| Ba4 | 0.92 | 0.179 0.643 0.713 | 0.84 | N8 | 2.45 |
| Ba19 | 0.92 | 0.321 0.161 0.713 | 0.83 | N1 | 2.26 |
| Ba18 | 0.91 | 0.964 0.000 0.972 | 0.85 | Se11 | 2.66 |
| Ba5 | 0.91 | 0.036 0.036 0.593 | 0.84 | N6 | 2.59 |
| Ba10 | 0.91 | 0.000 0.500 0.519 | 0.79 | Se16 | 2.76 |
| Ba8 | 0.91 | 0.661 0.518 0.917 | 0.87 | N2 | 2.59 |
| Ba13 | 0.91 | 0.554 0.054 0.981 | 0.81 | Se7 | 2.85 |
| Ba15 | 0.91 | 0.536 0.536 0.593 | 0.87 | N1 | 2.47 |
| Ba3 | 0.91 | 0.107 0.518 0.981 | 0.82 | Se9 | 2.85 |
| Ba20 | 0.91 | 0.464 0.964 0.583 | 0.83 | N4 | 2.52 |
| Ba17 | 0.91 | 0.232 0.071 0.176 | 0.81 | Se1 | 2.83 |
| Ba6 | 0.91 | 0.464 0.304 0.380 | 0.81 | Se14 | 2.83 |
| Ba2 | 0.91 | 0.732 0.214 0.194 | 0.82 | Se9 | 2.85 |
| Ba16 | 0.91 | 0.821 0.804 0.389 | 0.82 | Se16 | 2.77 |
| Ba7 | 0.91 | 0.732 0.571 0.185 | 0.82 | Se9 | 2.88 |
| Ba1 | 0.91 | 0.821 0.304 0.380 | 0.82 | Se4 | 2.76 |
| Ba11 | 0.91 | 0.375 0.875 0.380 | 0.82 | Se2 | 2.77 |
| Ba12 | 0.91 | 0.179 0.679 0.120 | 0.84 | Se5 | 2.85 |
| N8 | 0.89 | 0.054 0.500 0.787 | 0.66 | Ba4 | 2.18 |
| N6 | 0.88 | 0.071 0.839 0.704 | 0.70 | Ba4 | 2.32 |
| Se7 | 0.88 | 0.232 0.268 0.944 | 0.93 | Ba3 | 2.52 |
| Se3 | 0.88 | 0.268 0.839 0.954 | 0.90 | Ba18 | 2.44 |
| Se15 | 0.88 | 0.911 0.732 0.991 | 0.93 | Ba18 | 2.71 |
| N1 | 0.88 | 0.464 0.339 0.685 | 0.70 | Ba15 | 2.22 |
| Se11 | 0.88 | 0.750 0.304 0.009 | 0.93 | Ba8 | 2.58 |
| N4 | 0.88 | 0.446 0.982 0.694 | 0.70 | Ba20 | 2.33 |
| Se4 | 0.87 | 0.875 0.250 0.491 | 0.87 | Ba1 | 2.41 |
| Se16 | 0.87 | 0.875 0.750 0.500 | 0.89 | Ba16 | 2.46 |
| Se12 | 0.87 | 0.304 0.714 0.500 | 0.89 | Ba11 | 2.54 |
| Se14 | 0.87 | 0.625 0.036 0.417 | 0.91 | Ba20 | 2.47 |
| Se8 | 0.87 | 0.393 0.250 0.565 | 0.89 | Ba15 | 2.56 |
| Se2 | 0.87 | 0.143 0.161 0.361 | 0.92 | Ba1 | 2.68 |
| Se13 | 0.87 | 0.411 0.446 0.185 | 0.90 | Ba12 | 2.59 |
| Se9 | 0.87 | 0.911 0.446 0.139 | 0.89 | Ba7 | 2.53 |
| Se6 | 0.87 | 0.196 0.589 0.296 | 0.88 | Ba12 | 2.48 |
| Se10 | 0.87 | 0.732 0.571 0.370 | 0.87 | Ba16 | 2.68 |
| Se1 | 0.87 | 0.589 0.911 0.148 | 0.90 | Ba2 | 2.73 |
| Se5 | 0.87 | 0.018 0.821 0.185 | 0.91 | Ba12 | 2.59 |
| N5 | 0.86 | 0.750 0.875 0.815 | 0.61 | V3 | 1.38 |
| N7 | 0.86 | 0.946 0.161 0.824 | 0.61 | V4 | 1.43 |
| N3 | 0.86 | 0.464 0.661 0.787 | 0.61 | V2 | 1.53 |
| N2 | 0.85 | 0.625 0.321 0.815 | 0.65 | V1 | 1.40 |

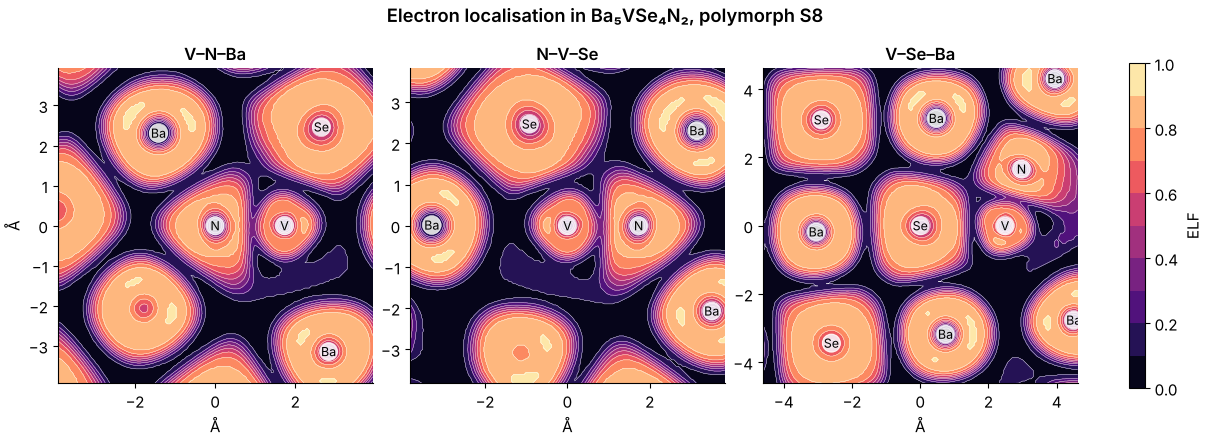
The electron localisation function of the valence electrons in planes through V–N–Ba, N–V–Se and V–Se–Ba. Atoms within 0.35 Å of a plane are labelled, and values inside their cores mean nothing. Any specks or ragged edges where the density is low are numerical noise.

VASP averages an electron's electrostatic energy in the smooth density over a small sphere round each nucleus. Between atoms of one element, a lower energy tends to bind the core electrons more tightly. It isn't a core level, which also feels exchange and correlation, and the true shape of the atom's own shells inside its sphere. So calculated core levels can split by more or less. These are VASP's values in eV, with the atoms in order of atomic number.

```
 average (electrostatic) potential at core
       1-120.7874       2-121.2547       3-121.1833       4-120.7850       5-121.0842
       6-120.7702       7-121.2839       8-120.8627       9-102.2079      10-102.2619
      11-101.8795      12-102.1194      13 -57.3942      14 -57.2893      15 -57.6588
      16 -57.4939      17 -57.4535      18 -57.4896      19 -57.7082      20 -57.4787
      21 -57.3831      22 -57.2883      23 -57.7102      24 -57.5590      25 -57.4054
      26 -57.3736      27 -57.5506      28 -57.4839      29 -88.5239      30 -88.4955
      31 -88.6756      32 -88.2639      33 -88.6209      34 -88.5626      35 -88.5930
      36 -88.6086      37 -87.8413      38 -88.9639      39 -88.5784      40 -88.6924
      41 -88.6493      42 -87.7748      43 -88.4755      44 -88.5505      45 -88.7705
      46 -88.6762      47 -88.3718      48 -88.6931
```

| Site | Energy at the core (eV) | Below the element's mean (eV) | Madelung potential of the Bader charges (V) | Of the nominal charges (V) |
| --- | --- | --- | --- | --- |
| Ba1 | -88.524 | 0.00 | -11.25 | -16.50 |
| Ba2 | -88.496 | -0.02 | -11.11 | -15.32 |
| Ba3 | -88.676 | +0.16 | -10.83 | -14.28 |
| Ba4 | -88.264 | -0.26 | -11.45 | -18.31 |
| Ba5 | -88.621 | +0.10 | -11.19 | -17.73 |
| Ba6 | -88.563 | +0.04 | -11.20 | -16.54 |
| Ba7 | -88.593 | +0.07 | -11.06 | -14.97 |
| Ba8 | -88.609 | +0.09 | -10.97 | -13.30 |
| Ba9 | -87.841 | -0.68 | -11.14 | -16.41 |
| Ba10 | -88.964 | +0.44 | -10.15 | -15.98 |
| Ba11 | -88.578 | +0.06 | -11.18 | -16.48 |
| Ba12 | -88.692 | +0.17 | -10.98 | -14.81 |
| Ba13 | -88.649 | +0.13 | -10.89 | -12.87 |
| Ba14 | -87.775 | -0.74 | -10.86 | -16.23 |
| Ba15 | -88.475 | -0.04 | -11.43 | -18.35 |
| Ba16 | -88.550 | +0.03 | -11.24 | -16.48 |
| Ba17 | -88.770 | +0.25 | -10.82 | -14.59 |
| Ba18 | -88.676 | +0.16 | -10.18 | -12.80 |
| Ba19 | -88.372 | -0.15 | -11.59 | -17.96 |
| Ba20 | -88.693 | +0.17 | -11.38 | -18.26 |
| V1 | -102.208 | +0.09 | -21.73 | -45.37 |
| V2 | -102.262 | +0.14 | -22.09 | -45.48 |
| V3 | -101.879 | -0.24 | -20.61 | -43.22 |
| V4 | -102.119 | 0.00 | -21.56 | -44.38 |
| Se1 | -57.394 | -0.09 | +10.74 | +15.70 |
| Se2 | -57.289 | -0.19 | +10.44 | +13.85 |
| Se3 | -57.659 | +0.18 | +10.71 | +18.27 |
| Se4 | -57.494 | +0.01 | +11.01 | +14.06 |
| Se5 | -57.453 | -0.03 | +10.83 | +15.80 |
| Se6 | -57.490 | +0.01 | +10.69 | +14.42 |
| Se7 | -57.708 | +0.23 | +10.82 | +18.19 |
| Se8 | -57.479 | 0.00 | +10.69 | +12.76 |
| Se9 | -57.383 | -0.10 | +10.70 | +15.50 |
| Se10 | -57.288 | -0.19 | +10.51 | +13.92 |
| Se11 | -57.710 | +0.23 | +10.42 | +18.73 |
| Se12 | -57.559 | +0.08 | +10.86 | +13.14 |
| Se13 | -57.405 | -0.08 | +10.77 | +15.67 |
| Se14 | -57.374 | -0.11 | +10.62 | +14.06 |
| Se15 | -57.551 | +0.07 | +10.58 | +18.43 |
| Se16 | -57.484 | 0.00 | +11.05 | +14.03 |
| N1 | -120.787 | -0.21 | +15.77 | +30.39 |
| N2 | -121.255 | +0.25 | +17.06 | +37.18 |
| N3 | -121.183 | +0.18 | +16.96 | +36.41 |
| N4 | -120.785 | -0.22 | +15.79 | +30.17 |
| N5 | -121.084 | +0.08 | +16.84 | +37.02 |
| N6 | -120.770 | -0.23 | +15.81 | +30.99 |
| N7 | -121.284 | +0.28 | +17.43 | +38.07 |
| N8 | -120.863 | -0.14 | +15.66 | +31.56 |

The Madelung potentials are Ewald sums over point charges at the other nuclei. A higher one binds electrons more tightly, but it leaves out the atom's own charge and the shapes of its neighbours, so it need not follow small shifts. Their energy, E = ½ Σ qV, is -9.42 eV per atom with the Bader charges and -27.69 with the nominal ones.

## Elastic constants of Ba5VSe4N2, polymorph S8

The elastic tensor says how hard the crystal is to deform in each way, and so whether it is mechanically stable, how stiff a polycrystal or a film of it would be, and how fast sound travels in it. It is found here by straining the cell a little, relaxing the atoms and reading the stress.

The runs' final points are from VASP's builds patched-r9 and patched-r10.

### The set-up

The calculations are in VASP, with the projector augmented-wave method, plane waves up to 600 eV and r²SCAN+rVV10 with a Hubbard U of 1.8 eV on V's d shell (fitted to HSE06's moment in polymorph S1). The cell has 48 atoms, and its k-mesh is 2×2×1, centred on Γ. There is no spin–orbit coupling. Every distorted cell keeps that mesh and the same Fourier grids, of which the finer is 144×144×256, so that the errors of the grids cancel between cells. VASP calculates one fixed geometry at a time, which is called a point, and a quasi-Newton optimiser outside it moves the atoms between points, with a first guess at the curvatures that it corrects as it goes. The U comes from a separate calculation on this compound, and is held fixed as the cell is strained. No error bar here covers its uncertainty. The spins are in the lowest collinear order that was found for this structure. The cell's moment is 4.00 μB, and the moments within the atoms' spheres are 0.76, 0.63, 0.83, 0.62 μB on V.

The U and these settings move the minimum a little, so the cell was relaxed again, from where an earlier relaxation had ended, and then the atoms alone. The points' volumes were 1433.08, 1461.93, 1437.61, 1439.18, 1438.02, 1437.51, 1437.50, 1437.50, 1437.50, 1437.50, 1437.50, 1437.50, 1437.50, 1437.50, 1437.50, 1437.50 and 1437.50 Å³. The second is a deliberate change, which tests the stress against the energy. A soft crystal's stress depends strongly on where its atoms sit, so the limit on forces is 3 meV/Å, or 6 after eight points. VASP's input for the last of these points was:

```
ENCUT = 600
PREC = Normal
LASPH = True
GGA_COMPAT = False
LMAXMIX = 6
LREAL = False
ISIF = 2
ALGO = Normal
EDIFF = 2.4e-06
NELM = 100
NELMIN = 14
NBANDS = 239
ISMEAR = 0
SIGMA = 0.03
NGXF = 144
NGYF = 144
NGZF = 256
NGX = 60
NGY = 60
NGZ = 120
AMIX = 0.2
AMIX_MAG = 0.6
BMIX_MAG = 0.3
AMIN = 0.03
ISPIN = 2
MAGMOM = 0.0 0.0 0.0 0.0 0.0 0.0 0.0 0.0 0.764 0.651 1.049 0.823 0.0 0.0 0.0 0.0 0.0 0.0 0.0 0.0 0.0 0.0 0.0 0.0 0.0 0.0 0.0 0.0 0.0 0.0 0.0 0.0 0.0 0.0 0.0 0.0 0.0 0.0 0.0 0.0 0.0 0.0 0.0 0.0 0.0 0.0 0.0 0.0
LDAU = True
LDAUTYPE = 2
LDAUL = -1 2 -1 -1
LDAUU = 0.0 1.8 0.0 0.0
LDAUJ = 0 0 0 0
METAGGA = R2SCAN
LUSE_VDW = True
IVDW_NL = 2
BPARAM = 11.95
CPARAM = 0.0093
```

At the first point the electrons settled in these cycles, whose columns are the step, the energy in eV, its change, the change of the band energy, the number of evaluations, and the residuals of the orbitals and of the density:

```
DAV:   1     0.571125558408E+04    0.57113E+04   -0.15565E+05  4080   0.172E+03
DAV:   2     0.366482226792E+03   -0.53448E+04   -0.52156E+04  7200   0.888E+02
DAV:   3    -0.937777419267E+03   -0.13043E+04   -0.12212E+04  7650   0.456E+02
DAV:   4    -0.114677746116E+04   -0.20900E+03   -0.20435E+03  7680   0.215E+02
DAV:   5    -0.116464023127E+04   -0.17863E+02   -0.17628E+02  7605   0.784E+01
DAV:   6    -0.116660659612E+04   -0.19664E+01   -0.19370E+01  7680   0.206E+01    0.542E+01
DAV:   7    -0.998670519926E+03    0.16794E+03   -0.14041E+02  6960   0.533E+01    0.259E+01
DAV:   8    -0.995787129133E+03    0.28834E+01   -0.66859E+01  7260   0.270E+01    0.226E+01
DAV:   9    -0.995422832785E+03    0.36430E+00   -0.11246E+01  7410   0.237E+01    0.173E+01
DAV:  10    -0.994261628228E+03    0.11612E+01   -0.13665E+01  6945   0.134E+01    0.686E+00
DAV:  11    -0.994942161902E+03   -0.68053E+00   -0.57926E+00  7125   0.131E+01    0.631E+00
DAV:  12    -0.994617976146E+03    0.32419E+00   -0.16904E+00  7395   0.808E+00    0.280E+00
DAV:  13    -0.994658614432E+03   -0.40638E-01   -0.40679E-01  6960   0.242E+00    0.111E+00
DAV:  14    -0.994660361725E+03   -0.17473E-02   -0.13851E-01  7500   0.230E+00    0.746E-01
DAV:  15    -0.994657679335E+03    0.26824E-02   -0.53948E-02  6945   0.112E+00    0.473E-01
DAV:  16    -0.994659168903E+03   -0.14896E-02   -0.30252E-02  6960   0.734E-01    0.288E-01
DAV:  17    -0.994659822612E+03   -0.65371E-03   -0.92470E-03  7605   0.466E-01    0.330E-01
DAV:  18    -0.994658767442E+03    0.10552E-02   -0.52511E-03  7080   0.372E-01    0.168E-01
DAV:  19    -0.994658718363E+03    0.49079E-04   -0.56082E-03  6930   0.324E-01    0.102E-01
DAV:  20    -0.994658806097E+03   -0.87734E-04   -0.17066E-03  6735   0.138E-01    0.828E-02
DAV:  21    -0.994658837285E+03   -0.31188E-04   -0.33571E-04  7335   0.754E-02    0.696E-02
DAV:  22    -0.994658885728E+03   -0.48443E-04   -0.44509E-04  6960   0.109E-01    0.422E-02
DAV:  23    -0.994658934091E+03   -0.48364E-04   -0.33913E-04  7065   0.584E-02    0.351E-02
DAV:  24    -0.994658946224E+03   -0.12133E-04   -0.86614E-05  6315   0.366E-02    0.240E-02
DAV:  25    -0.994658969320E+03   -0.23095E-04   -0.85516E-05  5670   0.410E-02    0.125E-02
DAV:  26    -0.994658975878E+03   -0.65585E-05   -0.24370E-05  4230   0.233E-02    0.103E-02
DAV:  27    -0.994658977304E+03   -0.14258E-05   -0.15629E-05  4335   0.200E-02
```

For each point the next listing has VASP's last cycle, its energy in eV and its stress, and then the largest force. The stress is in kbar, in the order xx, yy, zz, xy, yz, zx, and is positive in compression. Below, stresses are multiplied by −0.1, to be in GPa and positive in tension, and are put in the order xx, yy, zz, yz, xz, xy.

```
point 1
DAV:  27    -0.994658977304E+03   -0.14258E-05   -0.15629E-05  4335   0.200E-02
   1 F= -.99465898E+03 E0= -.99465898E+03  d E =-.493797E-11  mag=     3.9999
  in kB       1.71656     1.42383     0.82631     0.35574    -0.14298    -0.21236
  largest force 462.8 meV/Å
point 2
DAV:  15    -0.994604114553E+03   -0.10156E-05   -0.40017E-06  3300   0.165E-02
   1 F= -.99460411E+03 E0= -.99460411E+03  d E =-.342709E-13  mag=     4.0000
  in kB      -6.74849    -7.06544    -7.61531     0.37484    -0.12655    -0.20784
  largest force 455.8 meV/Å
point 3
DAV:  15    -0.994705905214E+03   -0.82371E-07   -0.23114E-05  4620   0.201E-02
   1 F= -.99470591E+03 E0= -.99470591E+03  d E =-.835941E-21  mag=     4.0000
  in kB      -1.27595    -1.48595    -1.55627    -0.16300    -0.29411    -0.04540
  largest force 384.6 meV/Å
point 4
DAV:  14    -0.994720991355E+03   -0.59393E-06   -0.10995E-05  3870   0.164E-02
   1 F= -.99472099E+03 E0= -.99472099E+03  d E =-.685324E-11  mag=     4.0000
  in kB      -2.36350    -1.88418    -2.26567    -0.32007    -0.09615     0.08034
  largest force 258.0 meV/Å
point 5
DAV:  12    -0.994725488892E+03   -0.15326E-05   -0.38488E-06  3615   0.117E-02
   1 F= -.99472549E+03 E0= -.99472549E+03  d E =-.115159E-13  mag=     4.0000
  in kB      -1.71808    -1.70596    -1.71568    -0.08147    -0.04438     0.03965
  largest force 72.1 meV/Å
point 6
DAV:  10    -0.994725940545E+03    0.64726E-06   -0.21655E-06  3165   0.147E-02
   1 F= -.99472594E+03 E0= -.99472594E+03  d E =-.729818E-14  mag=     4.0000
  in kB      -1.44852    -1.43870    -1.42532     0.01418     0.02165     0.00301
  largest force 19.6 meV/Å
point 7
DAV:   7    -0.994726136936E+03   -0.16648E-05   -0.69085E-06  3600   0.157E-02
   1 F= -.99472614E+03 E0= -.99472614E+03  d E =-.422708E-14  mag=     4.0000
  in kB      -1.44363    -1.44078    -1.44550     0.00620    -0.00697    -0.01332
  largest force 13.6 meV/Å
point 8
DAV:   5    -0.994726137788E+03   -0.11728E-06   -0.10932E-06  2685   0.111E-02
   1 F= -.99472614E+03 E0= -.99472614E+03  d E =-.346978E-14  mag=     4.0000
  in kB      -1.44339    -1.44177    -1.45230     0.00323    -0.01129    -0.01003
  largest force 14.9 meV/Å
point 9
DAV:   8    -0.994725854266E+03   -0.20176E-05   -0.78840E-06  3630   0.165E-02
   1 F= -.99472585E+03 E0= -.99472585E+03  d E =-.366603E-14  mag=     4.0000
  in kB      -1.44579    -1.42556    -1.46472    -0.03129     0.02153    -0.05029
  largest force 19.8 meV/Å
point 10
DAV:   8    -0.994726153636E+03    0.13017E-06   -0.48102E-06  3465   0.143E-02
   1 F= -.99472615E+03 E0= -.99472615E+03  d E =-.224233E-14  mag=     4.0000
  in kB      -1.45459    -1.44804    -1.47464    -0.01896    -0.00146    -0.02060
  largest force 7.2 meV/Å
point 11
DAV:   6    -0.994726147684E+03   -0.20855E-05   -0.75982E-06  3870   0.148E-02
   1 F= -.99472615E+03 E0= -.99472615E+03  d E =-.216724E-14  mag=     4.0000
  in kB      -1.45665    -1.45741    -1.47622    -0.00709    -0.01150    -0.01747
  largest force 8.2 meV/Å
point 12
DAV:  14    -0.994726153999E+03   -0.34481E-07   -0.28691E-07  2280   0.588E-03
   1 F= -.99472615E+03 E0= -.99472615E+03  d E =-.182639E-14  mag=     4.0000
  in kB      -1.45078    -1.46331    -1.48092     0.00472    -0.01053    -0.00922
  largest force 4.0 meV/Å
point 13
DAV:  14    -0.994726162814E+03   -0.32422E-07   -0.32417E-07  2280   0.653E-03
   1 F= -.99472616E+03 E0= -.99472616E+03  d E =-.134654E-14  mag=     4.0000
  in kB      -1.45485    -1.46336    -1.48370     0.00201    -0.01006    -0.00618
  largest force 3.6 meV/Å
point 14
DAV:  14    -0.994726161258E+03   -0.32094E-07   -0.31766E-07  2280   0.611E-03
   1 F= -.99472616E+03 E0= -.99472616E+03  d E =-.102524E-14  mag=     4.0000
  in kB      -1.45227    -1.45927    -1.49850     0.00153    -0.01557    -0.00530
  largest force 5.4 meV/Å
point 15
DAV:  14    -0.994726162261E+03   -0.19685E-07   -0.34148E-07  2280   0.649E-03
   1 F= -.99472616E+03 E0= -.99472616E+03  d E =-.103237E-14  mag=     4.0000
  in kB      -1.44192    -1.44821    -1.49755    -0.00024    -0.01123    -0.00742
  largest force 3.9 meV/Å
point 16
DAV:  14    -0.994726157854E+03   -0.14759E-07   -0.20019E-07  2280   0.422E-03
   1 F= -.99472616E+03 E0= -.99472616E+03  d E =-.112750E-14  mag=     4.0000
  in kB      -1.44009    -1.44437    -1.47532    -0.01135    -0.00392    -0.01439
  largest force 4.9 meV/Å
point 17
DAV:  14    -0.994726157950E+03   -0.39036E-08   -0.41446E-08  2280   0.214E-03
   1 F= -.99472616E+03 E0= -.99472616E+03  d E =-.102423E-14  mag=     4.0000
  in kB      -1.44066    -1.44498    -1.47517    -0.01144    -0.00400    -0.01470
  largest force 3.6 meV/Å
```

The last point's cell, and its atoms' positions in Å and forces in eV/Å, follow. The atoms are in the order 8 N, 4 V, 16 Se and 20 Ba.

```
  volume of cell :     1437.50
      direct lattice vectors                 reciprocal lattice vectors
    -0.002786795  9.249689285 -0.022437705    -0.000060740  0.108176528  0.026715841
     9.273650412  0.000940668  0.017275417     0.107782178  0.000097861  0.026955550
     4.187917042  4.141608762-16.760486022     0.000111175 -0.000144718 -0.059672122

 POSITION                                       TOTAL-FORCE (eV/Angst)
 -----------------------------------------------------------------------------------
      6.28909      7.24322    -12.07761        -0.000184     -0.001457     -0.000411
      6.63339      9.78133    -13.73335        -0.000524     -0.002860     -0.000378
      8.96658      7.83672    -13.44145         0.001261     -0.000386     -0.000262
     11.72001      7.12310    -12.23719        -0.000864      0.000612     -0.000244
     11.40829      9.70617    -13.64093         0.000411      0.000045      0.000374
     11.10260      3.21141    -12.23384        -0.001033      0.000200     -0.000911
      4.38015     11.93352    -13.81468        -0.000818     -0.001004     -0.001134
      7.44044      3.41722    -13.42687         0.000536      0.001564      0.001040
      7.14476      7.91494    -13.43858        -0.001436     -0.000477      0.002491
     10.88517      7.98353    -13.51759        -0.000260      0.001082     -0.001726
     11.86075     11.64622    -13.60918        -0.001742     -0.001641      0.002665
      6.24836     11.54404    -14.05426         0.000869      0.002951      0.000717
      9.03231      5.18803     -2.53445        -0.000136     -0.000020     -0.000053
      2.08851      2.87488     -5.88371        -0.000023      0.000171     -0.000068
     11.01335      6.93899    -15.92885         0.000545      0.000280     -0.000555
      4.42562      9.82881     -9.06472         0.000207     -0.000113      0.000376
      9.05441      9.80087     -2.63721        -0.000258      0.000441     -0.000124
      6.73466      2.86036     -5.83523         0.000411     -0.000032     -0.000077
      6.20611      7.00829    -15.76916        -0.000846     -0.000144     -0.001004
      4.45276      5.13476     -9.20966         0.000360     -0.000021      0.000035
      4.38519      9.83033     -2.51914         0.000071      0.000226      0.000430
      6.72598      7.49062     -5.91757         0.000321     -0.000022      0.000130
      6.35135     11.64895    -16.53800         0.000255      0.000233     -0.000797
      9.03188      5.12883     -9.15687         0.000144     -0.000017      0.000297
      4.42494      5.15197     -2.59471         0.000128      0.000153     -0.000016
      2.09451      7.47747     -6.08684         0.000098      0.000036     -0.000302
     10.86006     11.77231    -16.09022         0.000496      0.000408     -0.000232
      9.04201      9.83858     -9.22621         0.000326     -0.000046      0.000412
      4.39301      9.80001     -5.85016         0.000165      0.000074     -0.000397
      2.10703      7.47750     -2.83381        -0.000905     -0.000358     -0.001173
      8.48111      4.67814    -15.87412         0.000091      0.000877      0.001311
      9.28325      5.23709    -12.32262        -0.001122     -0.001211      0.000477
     11.40842      2.89053     -9.42417         0.000386     -0.000331     -0.000644
      4.40417      5.17841     -5.92596         0.000152     -0.000344     -0.000112
      6.70747      7.50374     -2.60949        -0.000194      0.000420      0.000373
      8.66588      9.34863    -16.01776        -0.000495      0.000702      0.000651
      8.97733     10.50992    -12.37267        -0.000797      0.001500     -0.000200
      6.71854      2.85738     -8.99796         0.000641      0.000107     -0.000328
      9.05440      5.18164     -5.87334        -0.000450     -0.000551     -0.000361
      6.73580      2.85988     -2.50607         0.000255     -0.000058      0.000389
      3.99746      9.42261    -15.95972        -0.000714     -0.000296     -0.000410
      4.39332      9.32741    -12.15893         0.000991      0.000853     -0.000642
      6.75761      7.46429     -9.40168         0.001302     -0.000305     -0.001090
      9.06617      9.79343     -5.94710        -0.000414      0.000284     -0.000396
      2.08533      2.88509     -2.54384        -0.000416     -0.000788      0.000624
     13.28665      4.56160    -16.13579         0.000393      0.000654      0.000275
      4.50064      5.25671    -12.43945         0.002491     -0.000945      0.000091
     11.36258      7.46193     -9.46020         0.000324     -0.000447      0.000889
 -----------------------------------------------------------------------------------
    total drift:                               -0.002665     -0.004012      0.002318
```

This is the unstrained structure of polymorph S8. Reduced by its symmetry, with the conventional cell in Å and degrees and one atom of each site, it is:

```
P1; a 9.250, b 9.274, c 17.765, α 103.5, β 103.6, γ 90.0
Ba 0.096 0.683 0.348
Ba 0.267 0.849 0.168
Ba 0.919 0.513 0.948
Ba 0.763 0.331 0.736
Ba 0.940 0.024 0.563
Ba 0.598 0.685 0.353
Ba 0.258 0.347 0.155
Ba 0.417 0.497 0.955
Ba 0.194 0.365 0.738
Ba 0.932 0.518 0.537
Ba 0.597 0.182 0.351
Ba 0.758 0.341 0.150
Ba 0.407 0.998 0.951
Ba 0.316 0.853 0.725
Ba 0.444 0.524 0.561
Ba 0.100 0.182 0.354
Ba 0.756 0.844 0.152
Ba 0.938 0.002 0.964
Ba 0.764 0.850 0.742
Ba 0.446 0.030 0.565
V 0.503 0.591 0.802
V 0.498 0.190 0.807
V 0.104 0.087 0.812
V 0.127 0.704 0.838
Se 0.507 0.094 0.151
Se 0.846 0.933 0.351
Se 0.676 0.242 0.951
Se 0.179 0.766 0.540
Se 0.011 0.094 0.157
Se 0.847 0.431 0.349
Se 0.664 0.755 0.941
Se 0.691 0.768 0.549
Se 0.004 0.594 0.149
Se 0.348 0.434 0.353
Se 0.182 0.760 0.986
Se 0.690 0.273 0.547
Se 0.512 0.593 0.155
Se 0.354 0.938 0.362
Se 0.157 0.262 0.960
Se 0.183 0.273 0.550
N 0.539 0.647 0.720
N 0.309 0.654 0.819
N 0.512 0.395 0.802
N 0.557 0.066 0.730
N 0.315 0.137 0.814
N 0.980 0.133 0.731
N 0.078 0.899 0.823
N 0.989 0.560 0.802
Ba has 4 to 7 Se/N at 2.70–3.56 Å; V has 4 Se/N at 1.74–2.68 Å.
```

Tensors and directions refer to the frame that has x along b and y along a. In it the conventional cell's vectors, in Å, are:

```
a = 0.0028 -9.2497 0.0224
b = -9.2737 -0.0009 -0.0173
c = 4.1879 4.1416 -16.7605
```

### The strained cells

Hooke's law in Voigt's notation is σ = C ε, where the indices 1 to 6 stand for xx, yy, zz, yz, xz and xy, and a shear is the engineering strain, twice the tensor's entry. The symmetry of this cell leaves 21 independent constants. Each strain gives six stresses, and 6 strains fix them all. Each is taken with both signs, and half the difference of the two stresses is used, which cancels the stress at rest and the term of second order. In each run the first point has the atoms carried along by the strain, and the later ones relax them at a fixed cell. The last geometry is calculated again, from its own orbitals, since the stress settles later than the energy. The forces' change between such repeats is their noise, and can take them a little over the limit.

Strain 1 is ε₁ = 1%.

```
point 1
DAV:  28    -0.994680977963E+03    0.37158E-06   -0.17209E-06  3090   0.132E-02
   1 F= -.99468098E+03 E0= -.99468098E+03  d E =-.275306E-13  mag=     4.0000
  in kB     -11.62076    -6.12487    -3.81806    -0.21042     0.02612     0.09531
  largest force 238.8 meV/Å
point 2
DAV:  11    -0.994690737871E+03   -0.70444E-06   -0.10624E-05  3570   0.196E-02
   1 F= -.99469074E+03 E0= -.99469074E+03  d E =-.134882E-11  mag=     4.0000
  in kB      -9.33218    -5.00123    -3.75265    -0.21030     0.05740     0.22334
  largest force 31.4 meV/Å
point 3
DAV:   9    -0.994690946909E+03   -0.37313E-06   -0.10470E-05  4305   0.157E-02
   1 F= -.99469095E+03 E0= -.99469095E+03  d E =-.544267E-18  mag=     4.0000
  in kB      -9.47228    -5.05346    -3.73817    -0.12368     0.05697     0.25001
  largest force 18.5 meV/Å
point 4
DAV:   7    -0.994691070615E+03   -0.17403E-05   -0.86988E-06  4050   0.164E-02
   1 F= -.99469107E+03 E0= -.99469107E+03  d E =-.149183E-19  mag=     4.0000
  in kB      -9.46635    -5.05039    -3.74426    -0.18110     0.05195     0.24816
  largest force 5.7 meV/Å
point 5
DAV:  14    -0.994691061163E+03    0.16324E-07   -0.32009E-07  2460   0.597E-03
   1 F= -.99469106E+03 E0= -.99469106E+03  d E =-.866082E-21  mag=     4.0000
  in kB      -9.41270    -5.03355    -3.72123    -0.19857     0.06293     0.24613
  largest force 6.9 meV/Å
point 6
DAV:  14    -0.994691085948E+03   -0.37733E-07   -0.23823E-07  2280   0.508E-03
   1 F= -.99469109E+03 E0= -.99469109E+03  d E =-.526826E-21  mag=     4.0000
  in kB      -9.42007    -5.03665    -3.72900    -0.17492     0.05909     0.24883
  largest force 3.2 meV/Å
point 7
DAV:  14    -0.994691087714E+03   -0.21948E-07   -0.30985E-07  2280   0.564E-03
   1 F= -.99469109E+03 E0= -.99469109E+03  d E =-.330514E-21  mag=     4.0000
  in kB      -9.41980    -5.03050    -3.74044    -0.16544     0.05661     0.25491
  largest force 4.5 meV/Å
point 8
DAV:  14    -0.994691088374E+03   -0.38279E-07   -0.37780E-07  2280   0.672E-03
   1 F= -.99469109E+03 E0= -.99469109E+03  d E =-.255540E-21  mag=     4.0000
  in kB      -9.41628    -5.03038    -3.73594    -0.17285     0.05604     0.25336
  largest force 5.5 meV/Å
point 9
DAV:  14    -0.994691090512E+03   -0.28114E-07   -0.26756E-07  2280   0.561E-03
   1 F= -.99469109E+03 E0= -.99469109E+03  d E =-.221920E-21  mag=     4.0000
  in kB      -9.41359    -5.03284    -3.73611    -0.16504     0.05866     0.25539
  largest force 5.7 meV/Å
point 10
DAV:  14    -0.994691090655E+03   -0.47330E-08   -0.44944E-08  2280   0.227E-03
   1 F= -.99469109E+03 E0= -.99469109E+03  d E =-.180712E-21  mag=     4.0000
  in kB      -9.41336    -5.03271    -3.73465    -0.16516     0.05826     0.25489
  largest force 3.6 meV/Å
```

The last point's cell, positions and forces are:

```
  volume of cell :     1451.87
      direct lattice vectors                 reciprocal lattice vectors
    -0.002814700  9.249689300 -0.022437700    -0.000060139  0.108176528  0.026715841
     9.366386900  0.000940700  0.017275400     0.106715028  0.000097862  0.026955550
     4.229796200  4.141608800-16.760486000     0.000110074 -0.000144718 -0.059672123

 POSITION                                       TOTAL-FORCE (eV/Angst)
 -----------------------------------------------------------------------------------
      6.36562      7.24090    -12.07593         0.000224      0.000746     -0.000039
      6.71560      9.78356    -13.71475         0.000112      0.000358      0.000116
      9.06203      7.85087    -13.42987         0.003250      0.001095      0.000755
     11.83665      7.11763    -12.24047         0.000109      0.000814     -0.000581
     11.53633      9.70733    -13.62695        -0.000376     -0.001382      0.000193
     11.22800      3.21556    -12.23479        -0.000566      0.000505     -0.000106
      4.42838     11.92237    -13.80244         0.000126      0.000308     -0.000651
      7.51791      3.41893    -13.43839         0.000190      0.000889      0.000535
      7.23430      7.91903    -13.42532        -0.001965     -0.001511      0.001270
     10.99306      7.99126    -13.50734        -0.003048     -0.001874      0.000273
     11.99811     11.64437    -13.59839        -0.000981     -0.000611      0.000280
      6.31471     11.54143    -14.03969        -0.001062     -0.001308     -0.000696
      9.11362      5.18467     -2.53696        -0.000017     -0.000004     -0.000124
      2.10844      2.87483     -5.88296         0.000010     -0.000010      0.000043
     11.10552      6.94039    -15.92488         0.000548      0.000172      0.000639
      4.47452      9.82890     -9.07716         0.000125     -0.000075      0.000123
      9.13704      9.80214     -2.63413        -0.000075     -0.000063      0.000008
      6.79931      2.86006     -5.84189         0.000032      0.000000      0.000028
      6.26088      7.01076    -15.75244        -0.000181      0.000071     -0.000143
      4.50186      5.13641     -9.21246         0.000173      0.000198      0.000058
      4.42041      9.82742     -2.52476         0.000101      0.000035      0.000095
      6.79302      7.48999     -5.91584         0.000063     -0.000007     -0.000127
      6.39169     11.64291    -16.53064         0.000124      0.000191     -0.000303
      9.12667      5.12626     -9.16913         0.000116      0.000089      0.000018
      4.46225      5.15197     -2.59362        -0.000038     -0.000080      0.000119
      2.11233      7.47706     -6.08523        -0.000017     -0.000001     -0.000226
     10.96160     11.77542    -16.07130         0.000172      0.000140     -0.000222
      9.13512      9.84434     -9.23306         0.000164     -0.000041      0.000013
      4.43495      9.79846     -5.85899         0.000163     -0.000006     -0.000354
      2.11900      7.47630     -2.83038        -0.000297     -0.000345     -0.000116
      8.54246      4.66825    -15.88116         0.000041     -0.000309      0.000351
      9.39818      5.23530    -12.33696        -0.000200     -0.000735     -0.000232
     11.52942      2.89125     -9.43026         0.000127     -0.000140     -0.000036
      4.44625      5.17902     -5.92864         0.000220      0.000225      0.000119
      6.76826      7.50325     -2.60714         0.000435      0.000018     -0.000058
      8.73683      9.34766    -16.01848         0.000287      0.000555     -0.000241
      9.08108     10.52367    -12.38560        -0.000844      0.000776     -0.000072
      6.78745      2.85763     -9.00975         0.000409     -0.000037     -0.000284
      9.14306      5.18005     -5.88020         0.000319      0.000245      0.000165
      6.79383      2.85851     -2.50811         0.000094      0.000315     -0.000516
     13.38571      9.42180    -15.94545         0.000018      0.000394     -0.000090
      4.44926      9.31309    -12.17093         0.000364      0.000959      0.000242
      6.83465      7.46366     -9.40655         0.000518      0.000178      0.000273
      9.15482      9.79409     -5.95057         0.000367     -0.000128     -0.000103
      2.09977      2.88442     -2.54719         0.000088      0.000370     -0.000347
     13.40703      4.56222    -16.13265         0.000209     -0.000436      0.000242
      4.55513      5.26326    -12.43954         0.000134     -0.000876     -0.000785
     11.47758      7.46369     -9.46632         0.000233      0.000333      0.000495
 -----------------------------------------------------------------------------------
    total drift:                               -0.002583     -0.003279      0.005275
```

Strain 1 reversed is ε₁ = −1%.

```
point 1
DAV:  27    -0.994677820930E+03   -0.15359E-05   -0.28675E-06  3240   0.152E-02
   1 F= -.99467782E+03 E0= -.99467782E+03  d E =-.327472E-25  mag=     4.0001
  in kB       9.39027     3.67473     0.95559     0.20205    -0.03408    -0.13566
  largest force 274.1 meV/Å
point 2
DAV:  11    -0.994688645325E+03    0.27846E-06   -0.74873E-06  3555   0.162E-02
   1 F= -.99468865E+03 E0= -.99468865E+03  d E =-.942572E-18  mag=     4.0000
  in kB       6.73436     2.34131     0.83240     0.16465    -0.10004    -0.21738
  largest force 19.8 meV/Å
point 3
DAV:   8    -0.994688882897E+03   -0.10281E-05   -0.47453E-06  3555   0.131E-02
   1 F= -.99468888E+03 E0= -.99468888E+03  d E =-.485378E-13  mag=     4.0000
  in kB       6.86152     2.41468     0.84155     0.17678    -0.09385    -0.22320
  largest force 14.5 meV/Å
point 4
DAV:   6    -0.994688918780E+03   -0.22228E-05   -0.10011E-05  4410   0.140E-02
   1 F= -.99468892E+03 E0= -.99468892E+03  d E =-.376424E-11  mag=     4.0000
  in kB       6.86584     2.39909     0.82554     0.16913    -0.09637    -0.23135
  largest force 5.5 meV/Å
point 5
DAV:  14    -0.994688920537E+03   -0.63152E-07   -0.25005E-07  2475   0.519E-03
   1 F= -.99468892E+03 E0= -.99468892E+03  d E =-.814708E-26  mag=     4.0000
  in kB       6.85161     2.38919     0.81132     0.16873    -0.10245    -0.22922
  largest force 4.8 meV/Å
point 6
DAV:  14    -0.994688933048E+03   -0.15374E-07   -0.25914E-07  2280   0.498E-03
   1 F= -.99468893E+03 E0= -.99468893E+03  d E =-.229444E-13  mag=     4.0000
  in kB       6.85138     2.40000     0.82113     0.17228    -0.09818    -0.22568
  largest force 5.5 meV/Å
point 7
DAV:  14    -0.994688934293E+03   -0.43125E-07   -0.34435E-07  2280   0.607E-03
   1 F= -.99468893E+03 E0= -.99468893E+03  d E =-.111171E-12  mag=     4.0000
  in kB       6.83975     2.39846     0.83360     0.17247    -0.09729    -0.22825
  largest force 4.5 meV/Å
point 8
DAV:  14    -0.994688935959E+03   -0.29646E-07   -0.29490E-07  2280   0.588E-03
   1 F= -.99468894E+03 E0= -.99468894E+03  d E =-.386267E-12  mag=     4.0000
  in kB       6.83937     2.39375     0.82338     0.17249    -0.09801    -0.22698
  largest force 3.2 meV/Å
point 9
DAV:  14    -0.994688936886E+03   -0.26499E-07   -0.26412E-07  2280   0.546E-03
   1 F= -.99468894E+03 E0= -.99468894E+03  d E =-.113707E-11  mag=     4.0000
  in kB       6.84132     2.39668     0.82230     0.17266    -0.09950    -0.22698
  largest force 4.4 meV/Å
point 10
DAV:  14    -0.994688937002E+03   -0.37726E-08   -0.41760E-08  2280   0.219E-03
   1 F= -.99468894E+03 E0= -.99468894E+03  d E =-.325612E-11  mag=     4.0000
  in kB       6.84218     2.39736     0.82213     0.17266    -0.09947    -0.22636
  largest force 1.8 meV/Å
```

The last point's cell, positions and forces are:

```
  volume of cell :     1423.12
      direct lattice vectors                 reciprocal lattice vectors
    -0.002758900  9.249689300 -0.022437700    -0.000061354  0.108176528  0.026715841
     9.180913900  0.000940700  0.017275400     0.108870887  0.000097861  0.026955550
     4.146037800  4.141608800-16.760486000     0.000112298 -0.000144718 -0.059672123

 POSITION                                       TOTAL-FORCE (eV/Angst)
 -----------------------------------------------------------------------------------
      6.21528      7.24372    -12.07891        -0.000136     -0.000426      0.000266
      6.55244      9.77884    -13.75216        -0.000016      0.000756     -0.000242
      8.87186      7.81977    -13.45536        -0.000492     -0.000314     -0.000095
     11.60381      7.12698    -12.23648         0.000078     -0.000448      0.000492
     11.28045      9.70471    -13.65491         0.000032      0.001072     -0.000216
     10.97807      3.20565    -12.23118        -0.000130     -0.000366     -0.000071
      4.33139     11.94303    -13.82759         0.000240      0.000692      0.000083
      7.36127      3.41614    -13.41278        -0.000174     -0.000176     -0.000173
      7.05617      7.90977    -13.45191         0.000806      0.000191     -0.001597
     10.77843      7.97518    -13.52976         0.000734     -0.000057      0.000296
     11.72298     11.64731    -13.61909        -0.000721     -0.000302     -0.000829
      6.18288     11.54660    -14.06856         0.000161     -0.000681      0.000673
      8.94953      5.19309     -2.53240         0.000033      0.000145      0.000166
      2.06810      2.87457     -5.88423        -0.000012     -0.000063     -0.000032
     10.92106      6.94116    -15.93614        -0.000201     -0.000102     -0.000424
      4.37841      9.82715     -9.05255        -0.000079     -0.000026      0.000160
      8.97002      9.80062     -2.64009         0.000099     -0.000031      0.000085
      6.66981      2.86024     -5.82861        -0.000024      0.000078      0.000138
      6.14884      7.00806    -15.78676         0.000204     -0.000102     -0.000115
      4.40569      5.13158     -9.20694        -0.000047     -0.000042      0.000068
      4.34847      9.83475     -2.51209        -0.000026      0.000011     -0.000092
      6.65856      7.49106     -5.91873        -0.000005      0.000066      0.000093
      6.31069     11.65802    -16.54527         0.000128     -0.000089      0.000144
      8.93891      5.13037     -9.14382        -0.000033     -0.000106      0.000099
      4.38591      5.15317     -2.59598        -0.000002      0.000115      0.000195
      2.07655      7.47766     -6.08935         0.000037      0.000103      0.000299
     10.75626     11.77171    -16.10737        -0.000043     -0.000114      0.000261
      8.95078      9.83133     -9.21928        -0.000068      0.000055      0.000078
      4.35059      9.80129     -5.84052        -0.000314     -0.000013      0.000117
      2.09350      7.48011     -2.83788         0.000250      0.000106      0.000223
      8.41777      4.69210    -15.86417        -0.000005      0.000076     -0.000023
      9.17089      5.23863    -12.30695         0.000426      0.000376      0.000139
     11.28911      2.88817     -9.41869        -0.000649      0.000111     -0.000065
      4.36167      5.17718     -5.92315        -0.000143      0.000104     -0.000362
      6.64458      7.50581     -2.61094        -0.000011      0.000052      0.000026
      8.59228      9.35102    -16.01737         0.000459     -0.000056     -0.000375
      8.87350     10.49505    -12.35971         0.000570     -0.000293      0.000504
      6.65138      2.85551     -8.98602         0.000018      0.000214      0.000011
      8.96527      5.18300     -5.86637        -0.000131     -0.000039     -0.000197
      6.67630      2.86251     -2.50367         0.000012     -0.000112      0.000137
      3.97323      9.42731    -15.95871        -0.000072     -0.000155     -0.000214
      4.33834      9.34009    -12.14820        -0.000071     -0.000720      0.000375
      6.68303      7.46381     -9.39707        -0.000218     -0.000152     -0.000260
      8.97686      9.79250     -5.94345        -0.000150     -0.000040     -0.000181
      2.06916      2.88648     -2.54004         0.000032     -0.000081     -0.000095
     13.16443      4.56296    -16.13867         0.000139      0.000236      0.000173
      4.45123      5.24678    -12.43862        -0.000211      0.000764      0.000107
     11.24974      7.45886     -9.45442        -0.000273     -0.000219      0.000251
 -----------------------------------------------------------------------------------
    total drift:                               -0.000433     -0.004014     -0.002343
```

Strain 2 is ε₂ = 1%.

```
point 1
DAV:  27    -0.994682862120E+03   -0.19649E-05   -0.33739E-06  3360   0.148E-02
   1 F= -.99468286E+03 E0= -.99468286E+03  d E =-.578686E-19  mag=     4.0001
  in kB      -6.10908   -11.13913    -3.61313    -0.18404     0.20355    -0.05942
  largest force 229.3 meV/Å
point 2
DAV:  12    -0.994691082020E+03    0.32618E-06   -0.62899E-06  3870   0.153E-02
   1 F= -.99469108E+03 E0= -.99469108E+03  d E =-.185055E-16  mag=     4.0000
  in kB      -4.99116    -9.29092    -3.48391    -0.07839     0.25748     0.08919
  largest force 26.6 meV/Å
point 3
DAV:   8    -0.994691284908E+03   -0.43716E-06   -0.33014E-06  3375   0.115E-02
   1 F= -.99469128E+03 E0= -.99469128E+03  d E =-.563118E-13  mag=     4.0000
  in kB      -5.03328    -9.33937    -3.50918    -0.08089     0.28122     0.06989
  largest force 12.6 meV/Å
point 4
DAV:   7    -0.994691318422E+03   -0.99310E-06   -0.30096E-06  3285   0.118E-02
   1 F= -.99469132E+03 E0= -.99469132E+03  d E =-.255308E-11  mag=     4.0000
  in kB      -5.02030    -9.32393    -3.50194    -0.09059     0.28330     0.05958
  largest force 10.1 meV/Å
point 5
DAV:  14    -0.994691305116E+03   -0.24822E-07   -0.44589E-07  2520   0.686E-03
   1 F= -.99469131E+03 E0= -.99469131E+03  d E =-.159506E-16  mag=     4.0000
  in kB      -5.00216    -9.26819    -3.47027    -0.10044     0.30294     0.05624
  largest force 6.6 meV/Å
point 6
DAV:  14    -0.994691329049E+03   -0.45067E-07   -0.29663E-07  2325   0.588E-03
   1 F= -.99469133E+03 E0= -.99469133E+03  d E =-.555011E-17  mag=     4.0000
  in kB      -5.00968    -9.28907    -3.48255    -0.09083     0.29080     0.06332
  largest force 3.7 meV/Å
point 7
DAV:  14    -0.994691331559E+03   -0.21366E-07   -0.34807E-07  2280   0.610E-03
   1 F= -.99469133E+03 E0= -.99469133E+03  d E =-.329504E-17  mag=     4.0000
  in kB      -5.00657    -9.28574    -3.48511    -0.08874     0.29611     0.06095
  largest force 2.3 meV/Å
point 8
DAV:  14    -0.994691331703E+03   -0.45766E-08   -0.59885E-08  2280   0.242E-03
   1 F= -.99469133E+03 E0= -.99469133E+03  d E =-.268797E-17  mag=     4.0000
  in kB      -5.00619    -9.28519    -3.48408    -0.08895     0.29573     0.06077
  largest force 2.6 meV/Å
```

The last point's cell, positions and forces are:

```
  volume of cell :     1451.87
      direct lattice vectors                 reciprocal lattice vectors
    -0.002786800  9.342186200 -0.022437700    -0.000060741  0.107105473  0.026715841
     9.273650400  0.000950100  0.017275400     0.107782178  0.000096893  0.026955550
     4.187917000  4.183024900-16.760486000     0.000111175 -0.000143285 -0.059672123

 POSITION                                       TOTAL-FORCE (eV/Angst)
 -----------------------------------------------------------------------------------
      6.28010      7.33285    -12.07706         0.000688     -0.000003     -0.000472
      6.63574      9.88473    -13.73185         0.000449     -0.001584      0.000807
      8.96738      7.93893    -13.42067        -0.000748     -0.000121      0.000113
     11.72559      7.20973    -12.23283         0.000277     -0.000103     -0.000043
     11.41317      9.80554    -13.63145        -0.000271     -0.000726     -0.000113
     11.09433      3.24263    -12.24223        -0.000004     -0.000249      0.000229
      4.38381     12.04930    -13.80291         0.000277      0.000027      0.000009
      7.44333      3.44264    -13.43685        -0.000261     -0.000004      0.000248
      7.14638      8.01265    -13.42890        -0.000069      0.001029     -0.002327
     10.88533      8.08006    -13.50322        -0.000659     -0.000909      0.000194
     11.86598     11.75579    -13.60294        -0.000589     -0.000042      0.000457
      6.24932     11.65432    -14.04991         0.000318     -0.000462     -0.000037
      9.02946      5.23043     -2.53604         0.000142      0.000345      0.000021
      2.08847      2.90346     -5.88532        -0.000010      0.000154      0.000038
     11.00445      6.99879    -15.90707         0.000161      0.000100     -0.000066
      4.42868      9.93447     -9.06418        -0.000002     -0.000045     -0.000204
      9.05108      9.89572     -2.63339         0.000163      0.000204      0.000023
      6.73409      2.88889     -5.83592         0.000018      0.000212     -0.000038
      6.21019      7.06941    -15.75402         0.000153      0.000081      0.000278
      4.45634      5.18909     -9.21879         0.000007     -0.000007     -0.000076
      4.38220      9.92098     -2.52279         0.000099      0.000250      0.000102
      6.72691      7.56294     -5.91701         0.000100      0.000215      0.000037
      6.33879     11.75368    -16.53651         0.000087      0.000082      0.000344
      9.03366      5.18361     -9.17604        -0.000091     -0.000014      0.000009
      4.42266      5.19799     -2.59321         0.000096      0.000296      0.000107
      2.09311      7.55035     -6.08477        -0.000027      0.000208      0.000154
     10.86235     11.87899    -16.08602        -0.000007     -0.000041      0.000170
      9.04267      9.94569     -9.22604        -0.000135     -0.000114      0.000007
      4.39288      9.89629     -5.85381         0.000231      0.000112      0.000173
      2.10206      7.54487     -2.83346         0.000111      0.000506      0.000277
      8.47025      4.69833    -15.88985        -0.000342     -0.000314     -0.000419
      9.29722      5.29050    -12.34769         0.000246     -0.000425     -0.000104
     11.41171      2.92584     -9.43586        -0.000034     -0.000183      0.000127
      4.40353      5.22916     -5.92975         0.000190      0.000269      0.000111
      6.70705      7.57095     -2.60995         0.000238      0.000208      0.000036
      8.66197      9.43778    -16.01299         0.000000      0.000210     -0.000845
      8.98023     10.62378    -12.37470         0.000240     -0.000105      0.000154
      6.71959      2.89035     -9.00284        -0.000183     -0.000089      0.000444
      9.05420      5.23071     -5.88170        -0.000205      0.000281      0.000386
      6.73227      2.88402     -2.50232         0.000233      0.000311     -0.000493
      3.99709      9.50527    -15.95417         0.000225      0.000206     -0.000307
      4.39821      9.42589    -12.15461        -0.000375      0.000005      0.000043
      6.76263      7.54271     -9.40664        -0.000210      0.000111      0.000140
      9.06565      9.89136     -5.94847        -0.000158      0.000086      0.000477
      2.08378      2.90921     -2.54805         0.000127      0.000369     -0.000147
     13.28158      4.59571    -16.13373        -0.000046     -0.000334      0.000343
      4.50910      5.33318    -12.45078        -0.000419     -0.000076     -0.000330
     11.36283      7.54197     -9.46361        -0.000030      0.000071     -0.000039
 -----------------------------------------------------------------------------------
    total drift:                               -0.002366     -0.004008      0.000604
```

Strain 2 reversed is ε₂ = −1%.

```
point 1
DAV:  27    -0.994680072446E+03   -0.29531E-06   -0.28502E-06  3285   0.155E-02
   1 F= -.99468007E+03 E0= -.99468007E+03  d E =-.770255E-16  mag=     4.0001
  in kB       3.67326     8.86087     0.74149     0.17245    -0.23047     0.03851
  largest force 258.4 meV/Å
point 2
DAV:  11    -0.994689305959E+03    0.31507E-06   -0.15547E-05  4260   0.180E-02
   1 F= -.99468931E+03 E0= -.99468931E+03  d E =-.418583E-28  mag=     4.0000
  in kB       2.35919     6.72650     0.55854     0.08942    -0.27668    -0.09660
  largest force 24.5 meV/Å
point 3
DAV:   8    -0.994689527330E+03   -0.13185E-05   -0.37562E-06  3315   0.119E-02
   1 F= -.99468953E+03 E0= -.99468953E+03  d E =-.343445E-15  mag=     4.0000
  in kB       2.42523     6.73148     0.59835     0.08489    -0.28322    -0.08733
  largest force 9.9 meV/Å
point 4
DAV:   7    -0.994689551065E+03   -0.58923E-06   -0.27767E-06  3255   0.125E-02
   1 F= -.99468955E+03 E0= -.99468955E+03  d E =-.640133E-14  mag=     4.0000
  in kB       2.41813     6.71966     0.59227     0.09667    -0.29102    -0.08132
  largest force 10.3 meV/Å
point 5
DAV:  14    -0.994689543549E+03   -0.19489E-07   -0.29072E-07  2475   0.589E-03
   1 F= -.99468954E+03 E0= -.99468954E+03  d E =-.922810E-13  mag=     4.0000
  in kB       2.41238     6.69834     0.56821     0.10104    -0.30228    -0.07144
  largest force 4.2 meV/Å
point 6
DAV:  14    -0.994689556879E+03   -0.99390E-08   -0.22070E-07  2280   0.495E-03
   1 F= -.99468956E+03 E0= -.99468956E+03  d E =-.642310E-12  mag=     4.0000
  in kB       2.41725     6.71113     0.58228     0.09463    -0.29217    -0.07801
  largest force 2.7 meV/Å
point 7
DAV:  14    -0.994689556976E+03    0.18081E-08   -0.38103E-08  2280   0.182E-03
   1 F= -.99468956E+03 E0= -.99468956E+03  d E =-.206645E-11  mag=     4.0000
  in kB       2.41725     6.71111     0.58267     0.09461    -0.29261    -0.07811
  largest force 2.5 meV/Å
```

The last point's cell, positions and forces are:

```
  volume of cell :     1423.12
      direct lattice vectors                 reciprocal lattice vectors
    -0.002786800  9.157192400 -0.022437700    -0.000060741  0.109269220  0.026715841
     9.273650400  0.000931300  0.017275400     0.107782178  0.000098850  0.026955550
     4.187917000  4.100192700-16.760486000     0.000111175 -0.000146180 -0.059672123

 POSITION                                       TOTAL-FORCE (eV/Angst)
 -----------------------------------------------------------------------------------
      6.29983      7.15336    -12.07698         0.000098     -0.000083      0.000086
      6.63119      9.67785    -13.73584         0.000467      0.000135      0.000234
      8.96606      7.73233    -13.46407        -0.000068     -0.000066      0.000299
     11.71507      7.03709    -12.24249         0.000383     -0.000153      0.000561
     11.40219      9.60659    -13.65151         0.000025      0.000530      0.000013
     11.10901      3.17808    -12.22582         0.000598     -0.000084     -0.000835
      4.37551     11.81560    -13.82820        -0.000092      0.000106     -0.000149
      7.43523      3.39284    -13.41491         0.000183     -0.000169     -0.000792
      7.14361      7.81655    -13.44806        -0.000436     -0.001282     -0.001462
     10.88518      7.88648    -13.53311        -0.000293     -0.001266     -0.002120
     11.85433     11.53622    -13.61606        -0.001764     -0.000068      0.001005
      6.24723     11.43400    -14.05925        -0.001138      0.000010      0.000605
      9.03424      5.14586     -2.53245         0.000053      0.000394      0.000075
      2.08833      2.84585     -5.88174         0.000056      0.000070      0.000138
     11.02304      6.88054    -15.95175         0.000186      0.000145     -0.000347
      4.42386      9.72298     -9.06554         0.000021     -0.000218     -0.000167
      9.05664      9.70627     -2.64136        -0.000002      0.000133      0.000049
      6.73514      2.83135     -5.83440        -0.000023      0.000135      0.000025
      6.20126      6.94805    -15.78432         0.000050      0.000112     -0.000207
      4.45068      5.07974     -9.20081         0.000048      0.000037     -0.000136
      4.38725      9.74012     -2.51481         0.000068      0.000171     -0.000118
      6.72498      7.41770     -5.91807         0.000000      0.000180      0.000251
      6.36482     11.54652    -16.54006         0.000112      0.000447      0.000339
      9.03151      5.07373     -9.13586         0.000082     -0.000082      0.000100
      4.42621      5.10609     -2.59602         0.000016      0.000397      0.000048
      2.09580      7.40399     -6.08994         0.000120      0.000279      0.000299
     10.85692     11.66729    -16.09464         0.000054      0.000309      0.000636
      9.04266      9.73130     -9.22662         0.000023     -0.000177     -0.000071
      4.39295      9.70323     -5.84629        -0.000179     -0.000080      0.000741
      2.11079      7.41009     -2.83524         0.000012      0.000345      0.000214
      8.49217      4.66046    -15.85498        -0.000431      0.000022     -0.000234
      9.26982      5.18292    -12.29503         0.000803     -0.000852     -0.000178
     11.40627      2.85488     -9.41358        -0.000149      0.000119      0.000714
      4.40452      5.12682     -5.92191         0.000033      0.000235      0.000474
      6.70650      7.43711     -2.60862        -0.000214      0.000162      0.000435
      8.66923      9.26102    -16.02205         0.000111     -0.000075     -0.000928
      8.97346     10.39543    -12.37077         0.000778     -0.000414     -0.000065
      6.71876      2.82386     -8.99282         0.000191      0.000029      0.000527
      9.05430      5.13173     -5.86410        -0.000062      0.000292      0.000315
      6.73851      2.83604     -2.50902        -0.000142      0.000262     -0.000590
      3.99770      9.34149    -15.96586         0.000132      0.000251     -0.000403
      4.38841      9.22951    -12.16414         0.000207     -0.001198     -0.000094
      6.75437      7.38553     -9.39661        -0.000090      0.000118      0.000472
      9.06623      9.69528     -5.94598        -0.000108      0.000040      0.000771
      2.08604      2.86080     -2.53873        -0.000041      0.000214     -0.000246
     13.29135      4.52764    -16.13797         0.000119     -0.000316     -0.000445
      4.49661      5.18168    -12.42811        -0.000044      0.000651      0.000380
     11.36368      7.38139     -9.45642         0.000248      0.000256     -0.000219
 -----------------------------------------------------------------------------------
    total drift:                                0.000389     -0.004093      0.000847
```

Strain 3 is ε₃ = 1%.

```
point 1
DAV:  27    -0.994683801220E+03   -0.12476E-05   -0.27469E-06  3285   0.153E-02
   1 F= -.99468380E+03 E0= -.99468380E+03  d E =-.201394E-12  mag=     4.0001
  in kB      -3.75371    -3.56115   -10.72116    -0.01165     0.05298     0.02041
  largest force 226.3 meV/Å
point 2
DAV:  11    -0.994691973128E+03    0.62764E-06   -0.36047E-06  3360   0.103E-02
   1 F= -.99469197E+03 E0= -.99469197E+03  d E =-.681000E-13  mag=     4.0000
  in kB      -3.66427    -3.41560    -8.82595    -0.07562     0.09389    -0.09302
  largest force 24.0 meV/Å
point 3
DAV:   7    -0.994692169101E+03   -0.22438E-05   -0.11319E-05  4260   0.173E-02
   1 F= -.99469217E+03 E0= -.99469217E+03  d E =-.782021E-13  mag=     4.0000
  in kB      -3.64094    -3.42970    -8.90708    -0.11362     0.06373    -0.10155
  largest force 17.1 meV/Å
point 4
DAV:   8    -0.994692172537E+03   -0.24400E-06   -0.42079E-06  3555   0.129E-02
   1 F= -.99469217E+03 E0= -.99469217E+03  d E =-.253228E-11  mag=     4.0000
  in kB      -3.63587    -3.44416    -8.91023    -0.14888     0.09808    -0.11043
  largest force 9.6 meV/Å
point 5
DAV:  14    -0.994692222744E+03   -0.76281E-07   -0.38351E-07  2520   0.623E-03
   1 F= -.99469222E+03 E0= -.99469222E+03  d E =-.460777E-17  mag=     4.0000
  in kB      -3.64656    -3.44434    -8.88610    -0.14300     0.10556    -0.10630
  largest force 7.4 meV/Å
point 6
DAV:  14    -0.994692226500E+03   -0.46941E-07   -0.37674E-07  2310   0.634E-03
   1 F= -.99469223E+03 E0= -.99469223E+03  d E =-.308120E-18  mag=     4.0000
  in kB      -3.62772    -3.41940    -8.88282    -0.12862     0.10004    -0.09733
  largest force 3.8 meV/Å
point 7
DAV:  14    -0.994692232558E+03   -0.27798E-07   -0.29902E-07  2280   0.548E-03
   1 F= -.99469223E+03 E0= -.99469223E+03  d E =-.390483E-19  mag=     4.0000
  in kB      -3.62793    -3.41480    -8.88570    -0.12802     0.09651    -0.10351
  largest force 4.4 meV/Å
point 8
DAV:  14    -0.994692235773E+03   -0.35565E-07   -0.32756E-07  2280   0.636E-03
   1 F= -.99469224E+03 E0= -.99469224E+03  d E =-.130511E-19  mag=     4.0000
  in kB      -3.64134    -3.43329    -8.89660    -0.12967     0.09847    -0.10282
  largest force 5.1 meV/Å
point 9
DAV:  14    -0.994692233966E+03   -0.22861E-07   -0.23394E-07  2280   0.554E-03
   1 F= -.99469223E+03 E0= -.99469223E+03  d E =-.698268E-20  mag=     4.0000
  in kB      -3.64558    -3.43999    -8.89443    -0.12744     0.09896    -0.10476
  largest force 5.8 meV/Å
point 10
DAV:  14    -0.994692234071E+03   -0.32305E-08   -0.37895E-08  2280   0.194E-03
   1 F= -.99469223E+03 E0= -.99469223E+03  d E =-.380630E-20  mag=     4.0000
  in kB      -3.64619    -3.44075    -8.89400    -0.12732     0.09838    -0.10430
  largest force 3.1 meV/Å
```

The last point's cell, positions and forces are:

```
  volume of cell :     1451.87
      direct lattice vectors                 reciprocal lattice vectors
    -0.002786800  9.249689300 -0.022662100    -0.000060741  0.108176528  0.026451328
     9.273650400  0.000940700  0.017448200     0.107782178  0.000097862  0.026688663
     4.187917000  4.141608800-16.928090900     0.000111175 -0.000144718 -0.059081309

 POSITION                                       TOTAL-FORCE (eV/Angst)
 -----------------------------------------------------------------------------------
      6.28967      7.25378    -12.20187        -0.000709      0.000373     -0.000732
      6.62694      9.78407    -13.87421        -0.000325     -0.000526      0.000409
      8.96502      7.84355    -13.57686        -0.001395      0.000038      0.000312
     11.71027      7.13376    -12.35411        -0.000630      0.000413     -0.000695
     11.41542      9.71027    -13.77635        -0.001063      0.000122      0.000032
     11.11067      3.21117    -12.36598        -0.000425      0.000128     -0.000836
      4.38177     11.94972    -13.96584        -0.000620      0.000171      0.000173
      7.45680      3.41415    -13.59699        -0.001092     -0.000409      0.001090
      7.14272      7.92013    -13.57081         0.001549     -0.000741     -0.000894
     10.88590      7.98974    -13.64696         0.002393     -0.000942      0.001756
     11.86510     11.65138    -13.75049         0.000000     -0.000941     -0.001554
      6.25162     11.54663    -14.21024         0.001472      0.000039     -0.000719
      9.03328      5.18228     -2.56420         0.000092      0.000077      0.000209
      2.08836      2.87282     -5.93975         0.000130      0.000135      0.000055
     11.01284      6.93924    -16.07520        -0.000100     -0.000098      0.000884
      4.42245      9.82611     -9.15580        -0.000081      0.000313     -0.000629
      9.05477      9.79938     -2.66678         0.000091     -0.000061      0.000282
      6.73402      2.85858     -5.87700         0.000081      0.000191     -0.000393
      6.21201      7.00521    -15.91598         0.000160      0.000127      0.000953
      4.45113      5.13366     -9.29845         0.000001      0.000212     -0.000354
      4.38641      9.82620     -2.55442         0.000071     -0.000204      0.000126
      6.72648      7.48840     -5.97323         0.000131      0.000100     -0.000062
      6.34840     11.63932    -16.70602        -0.000180     -0.000357      0.000987
      9.03028      5.12890     -9.25168        -0.000011      0.000289     -0.000710
      4.42504      5.14939     -2.62134         0.000089      0.000095      0.000456
      2.09316      7.47560     -6.13547         0.000221      0.000268      0.000219
     10.86850     11.76179    -16.25705         0.000070     -0.000308      0.000102
      9.03935      9.84197     -9.32091         0.000080      0.000221     -0.000603
      4.39149      9.79527     -5.91101        -0.000029      0.000263     -0.000437
      2.10639      7.47417     -2.85330         0.000183      0.000042      0.000070
      8.48536      4.66640    -16.03550         0.000150     -0.000163     -0.000009
      9.27870      5.24140    -12.44343         0.000874     -0.000148     -0.000118
     11.40516      2.89161     -9.52862        -0.000127     -0.000274     -0.000735
      4.40249      5.17873     -5.98033         0.000034     -0.000225     -0.000091
      6.70884      7.49976     -2.63556        -0.000310      0.000036      0.001214
      8.66249      9.34055    -16.17554         0.000682      0.000267      0.000449
      8.97422     10.51334    -12.49863         0.000215      0.000003     -0.000161
      6.71806      2.85626     -9.04236        -0.000170     -0.000304     -0.000128
      9.05500      5.18162     -5.93072        -0.000093     -0.000297      0.000075
      6.73522      2.85709     -2.52528        -0.000214      0.000382     -0.000013
      3.99519      9.41648    -16.11703        -0.000051      0.000629      0.000098
      4.39393      9.34278    -12.27647         0.000073      0.000260      0.000213
      6.75339      7.46403     -9.50791        -0.000308     -0.000015     -0.000215
      9.06657      9.78980     -6.00422        -0.000111      0.000153     -0.000255
      2.08678      2.88138     -2.57980         0.000341      0.000577      0.000045
     13.28972      4.56038    -16.30578        -0.000410      0.000137      0.001027
      4.48946      5.26097    -12.55658        -0.000471      0.000052     -0.000567
     11.36254      7.46219     -9.54960        -0.000259     -0.000096     -0.000326
 -----------------------------------------------------------------------------------
    total drift:                                0.000542     -0.003924     -0.002324
```

Strain 3 reversed is ε₃ = −1%.

```
point 1
DAV:  27    -0.994681028301E+03   -0.12826E-05   -0.25212E-06  3240   0.146E-02
   1 F= -.99468103E+03 E0= -.99468103E+03  d E =-.765392E-16  mag=     4.0000
  in kB       1.00704     0.80243     8.87036    -0.01113    -0.06080    -0.04922
  largest force 235.6 meV/Å
point 2
DAV:  11    -0.994690292575E+03   -0.27036E-06   -0.19921E-05  5385   0.143E-02
   1 F= -.99469029E+03 E0= -.99469029E+03  d E =-.107061E-13  mag=     4.0000
  in kB       0.88688     0.57773     6.66679     0.08173    -0.11345     0.11452
  largest force 20.7 meV/Å
point 3
DAV:   8    -0.994690518153E+03   -0.60847E-06   -0.38181E-06  3315   0.127E-02
   1 F= -.99469052E+03 E0= -.99469052E+03  d E =-.841941E-11  mag=     4.0000
  in kB       0.95461     0.66626     6.67786     0.13383    -0.07959     0.12665
  largest force 18.2 meV/Å
point 4
DAV:   7    -0.994690608947E+03   -0.19651E-05   -0.59105E-06  3690   0.137E-02
   1 F= -.99469061E+03 E0= -.99469061E+03  d E =-.352178E-23  mag=     4.0000
  in kB       0.93305     0.65535     6.68437     0.14461    -0.10572     0.13290
  largest force 6.4 meV/Å
point 5
DAV:  14    -0.994690588401E+03   -0.84732E-07   -0.68386E-07  2640   0.858E-03
   1 F= -.99469059E+03 E0= -.99469059E+03  d E =-.109669E-24  mag=     4.0000
  in kB       0.89852     0.61526     6.63494     0.17037    -0.14067     0.13643
  largest force 7.7 meV/Å
point 6
DAV:  14    -0.994690626089E+03   -0.19649E-07   -0.44451E-07  2385   0.729E-03
   1 F= -.99469063E+03 E0= -.99469063E+03  d E =-.319823E-25  mag=     4.0000
  in kB       0.91430     0.63458     6.65759     0.14983    -0.11982     0.12533
  largest force 4.8 meV/Å
point 7
DAV:  14    -0.994690625582E+03   -0.41120E-07   -0.38537E-07  2280   0.645E-03
   1 F= -.99469063E+03 E0= -.99469063E+03  d E =-.157626E-25  mag=     4.0000
  in kB       0.92413     0.63053     6.65566     0.14789    -0.11920     0.13474
  largest force 5.5 meV/Å
point 8
DAV:  14    -0.994690628121E+03   -0.33535E-07   -0.30489E-07  2280   0.584E-03
   1 F= -.99469063E+03 E0= -.99469063E+03  d E =-.529942E-26  mag=     4.0000
  in kB       0.91342     0.62513     6.65732     0.15111    -0.12009     0.13310
  largest force 4.4 meV/Å
point 9
DAV:  14    -0.994690629650E+03   -0.21795E-07   -0.25954E-07  2280   0.541E-03
   1 F= -.99469063E+03 E0= -.99469063E+03  d E =-.238183E-26  mag=     4.0000
  in kB       0.91811     0.62933     6.66077     0.14648    -0.12153     0.13204
  largest force 2.9 meV/Å
point 10
DAV:  14    -0.994690629782E+03   -0.32269E-08   -0.43708E-08  2280   0.228E-03
   1 F= -.99469063E+03 E0= -.99469063E+03  d E =-.966409E-27  mag=     4.0000
  in kB       0.91689     0.62844     6.65979     0.14646    -0.12148     0.13162
  largest force 2.4 meV/Å
```

The last point's cell, positions and forces are:

```
  volume of cell :     1423.12
      direct lattice vectors                 reciprocal lattice vectors
    -0.002786800  9.249689300 -0.022213300    -0.000060741  0.108176528  0.026985698
     9.273650400  0.000940700  0.017102600     0.107782178  0.000097861  0.027227828
     4.187917000  4.141608800-16.592881100     0.000111174 -0.000144718 -0.060274871

 POSITION                                       TOTAL-FORCE (eV/Angst)
 -----------------------------------------------------------------------------------
      6.29285      7.22927    -11.95254        -0.000649     -0.000727      0.000713
      6.64137      9.77793    -13.59163        -0.000256      0.001731     -0.000165
      8.97002      7.82839    -13.30698        -0.001061     -0.000292     -0.000267
     11.73234      7.10979    -12.12501         0.000139     -0.000488      0.000675
     11.40230      9.70105    -13.50522         0.000488      0.002363      0.000429
     11.09420      3.21038    -12.10110         0.000311      0.000060     -0.000188
      4.37852     11.91426    -13.66259        -0.000096      0.000371      0.000650
      7.41993      3.42122    -13.24832        -0.000000     -0.000586     -0.000865
      7.14879      7.90852    -13.30545         0.000202      0.001196     -0.000560
     10.88571      7.97610    -13.39056        -0.000444     -0.000344      0.000023
     11.85668     11.63969    -13.46619        -0.000908     -0.000782     -0.001048
      6.24543     11.54102    -13.89585        -0.000429      0.000432      0.000039
      9.02907      5.19505     -2.50496         0.000037     -0.000015      0.000032
      2.08809      2.87684     -5.82592         0.000041     -0.000122     -0.000525
     11.01267      6.94111    -15.78601         0.000022     -0.000264     -0.000224
      4.43156      9.83123     -8.97585         0.000082     -0.000124     -0.000139
      9.05113      9.80313     -2.60639        -0.000056     -0.000107      0.000061
      6.73500      2.86245     -5.79747         0.000119     -0.000141      0.000080
      6.19591      7.01164    -15.61875         0.000047     -0.000090      0.000265
      4.45660      5.13573     -9.12205         0.000181     -0.000227     -0.000187
      4.38180      9.83592     -2.48333         0.000067     -0.000183     -0.000094
      6.72507      7.49306     -5.85928        -0.000063     -0.000101     -0.000256
      6.35422     11.66240    -16.36779         0.000137      0.000234      0.000542
      9.03619      5.12858     -9.06248         0.000043     -0.000258      0.000172
      4.42186      5.15535     -2.56807         0.000061      0.000120     -0.000063
      2.09562      7.47980     -6.03781         0.000100     -0.000138      0.000054
     10.84786     11.78515    -15.91989         0.000157      0.000263      0.000654
      9.04731      9.83423     -9.13248         0.000144     -0.000128      0.000000
      4.39454      9.80500     -5.78992         0.000087     -0.000364      0.000536
      2.10482      7.48178     -2.81310         0.000440      0.000264     -0.000336
      8.47494      4.69482    -15.71028         0.000202     -0.000179     -0.000452
      9.28960      5.23208    -12.20177         0.000422      0.000716     -0.000463
     11.41419      2.88867     -9.32137         0.000407     -0.000292      0.000699
      4.40546      5.17834     -5.87167         0.000279     -0.000194      0.000013
      6.70305      7.50879     -2.58111         0.000104     -0.000045     -0.000243
      8.66660      9.35807    -15.85936         0.000393     -0.000254     -0.000253
      8.98145     10.50606    -12.24797         0.000183     -0.000484     -0.000001
      6.72136      2.85876     -8.95980         0.000420     -0.000388      0.000379
      9.05305      5.18192     -5.81588         0.000120     -0.000283      0.000293
      6.73401      2.86382     -2.48945         0.000240      0.000035     -0.000336
      3.99849      9.43066    -15.80203        -0.000212     -0.000338      0.000131
      4.39400      9.30817    -12.04361        -0.000420     -0.000525      0.000267
      6.76514      7.46436     -9.29691        -0.000029     -0.000431      0.000186
      9.06471      9.79738     -5.88962         0.000092     -0.000093      0.000207
      2.08108      2.88877     -2.50953        -0.000044     -0.000186     -0.000614
     13.28042      4.56427    -15.96442        -0.000587      0.000504     -0.000187
      4.51932      5.24931    -12.32395        -0.000699      0.001194      0.000265
     11.36509      7.46109     -9.37249         0.000188     -0.000309      0.000103
 -----------------------------------------------------------------------------------
    total drift:                               -0.003674      0.001076      0.001782
```

Strain 4 is ε₄ = 1.5%.

```
point 1
DAV:  27    -0.994705247226E+03   -0.73910E-06   -0.28038E-06  3285   0.157E-02
   1 F= -.99470525E+03 E0= -.99470525E+03  d E =-.510342E-18  mag=     4.0000
  in kB      -1.34357    -1.13607    -1.35360    -0.10085    -3.16974    -0.01805
  largest force 206.5 meV/Å
point 2
DAV:  11    -0.994711152969E+03   -0.22013E-07   -0.65116E-06  3645   0.116E-02
   1 F= -.99471115E+03 E0= -.99471115E+03  d E =-.184238E-27  mag=     4.0000
  in kB      -1.23256    -0.98225    -1.28756    -0.04171    -2.16151    -0.13110
  largest force 54.4 meV/Å
point 3
DAV:   9    -0.994711304167E+03   -0.20410E-06   -0.11572E-05  4140   0.180E-02
   1 F= -.99471130E+03 E0= -.99471130E+03  d E =-.202681E-15  mag=     4.0000
  in kB      -1.35785    -1.15495    -1.38362    -0.07696    -2.20148    -0.12147
  largest force 41.6 meV/Å
point 4
DAV:   8    -0.994711531055E+03   -0.84120E-06   -0.64473E-06  3480   0.148E-02
   1 F= -.99471153E+03 E0= -.99471153E+03  d E =-.206983E-13  mag=     4.0000
  in kB      -1.29146    -1.03729    -1.33056    -0.06810    -2.23138    -0.13935
  largest force 11.8 meV/Å
point 5
DAV:  14    -0.994711532486E+03   -0.29086E-07   -0.33897E-07  2415   0.597E-03
   1 F= -.99471153E+03 E0= -.99471153E+03  d E =-.837933E-12  mag=     4.0000
  in kB      -1.29734    -1.05004    -1.30337    -0.08917    -2.21773    -0.14403
  largest force 15.6 meV/Å
point 6
DAV:  14    -0.994711552005E+03   -0.29864E-07   -0.29957E-07  2280   0.523E-03
   1 F= -.99471155E+03 E0= -.99471155E+03  d E =-.472207E-11  mag=     4.0000
  in kB      -1.29349    -1.05330    -1.31418    -0.08188    -2.21913    -0.13773
  largest force 5.2 meV/Å
point 7
DAV:  14    -0.994711546166E+03   -0.48625E-07   -0.32013E-07  2280   0.605E-03
   1 F= -.99471155E+03 E0= -.99471155E+03  d E =-.143362E-11  mag=     4.0000
  in kB      -1.30380    -1.05420    -1.32180    -0.07062    -2.21908    -0.13995
  largest force 12.1 meV/Å
point 8
DAV:  14    -0.994711557816E+03   -0.22796E-07   -0.28834E-07  2280   0.561E-03
   1 F= -.99471156E+03 E0= -.99471156E+03  d E =-.332519E-12  mag=     4.0000
  in kB      -1.30014    -1.05763    -1.32141    -0.07802    -2.22099    -0.13856
  largest force 3.0 meV/Å
point 9
DAV:  14    -0.994711557926E+03   -0.51077E-08   -0.46276E-08  2280   0.231E-03
   1 F= -.99471156E+03 E0= -.99471156E+03  d E =-.562335E-13  mag=     4.0000
  in kB      -1.29963    -1.05696    -1.32058    -0.07816    -2.22046    -0.13869
  largest force 1.8 meV/Å
```

The last point's cell, positions and forces are:

```
  volume of cell :     1437.41
      direct lattice vectors                 reciprocal lattice vectors
    -0.002786800  9.249521000  0.046935000    -0.000060741  0.107982233  0.025905975
     9.273650400  0.001070300  0.017282500     0.107782178 -0.000104311  0.026956332
     4.187917000  4.015905200-16.729423900     0.000111175  0.000302840 -0.059674394

 POSITION                                       TOTAL-FORCE (eV/Angst)
 -----------------------------------------------------------------------------------
      6.28321      7.14452    -12.01710         0.000426      0.000514     -0.000535
      6.62476      9.67840    -13.66127         0.000031     -0.000374      0.000492
      8.96425      7.74973    -13.37037        -0.000248     -0.000040      0.000477
     11.71716      7.02990    -12.16504        -0.000113      0.000378     -0.000231
     11.41388      9.60997    -13.56233        -0.000439     -0.001294     -0.000249
     11.10156      3.11979    -12.22469        -0.000547      0.000271      0.000647
      4.38194     11.84175    -13.72903         0.000045      0.000068      0.000048
      7.44767      3.31140    -13.42268        -0.000206     -0.000016      0.000216
      7.14112      7.81942    -13.37330        -0.001357     -0.000175     -0.000607
     10.88426      7.89068    -13.44395        -0.000780     -0.000937     -0.001267
     11.86237     11.55048    -13.52822         0.000135      0.001118      0.000669
      6.24547     11.44410    -13.97499        -0.000391      0.000554      0.000172
      9.03593      5.16139     -2.49089         0.000118     -0.000066      0.000071
      2.08932      2.82900     -5.86252         0.000203     -0.000064     -0.000132
     11.01501      6.81929    -15.84856         0.000119      0.000032      0.000169
      4.42657      9.76215     -8.99176         0.000166     -0.000014     -0.000048
      9.05474      9.78014     -2.56993         0.000062     -0.000173     -0.000018
      6.73371      2.81579     -5.80857         0.000068     -0.000108      0.000003
      6.21344      6.88709    -15.69912         0.000333     -0.000040      0.000558
      4.44799      5.06605     -9.17027         0.000066      0.000148     -0.000005
      4.38876      9.80636     -2.45066         0.000109     -0.000112      0.000011
      6.72735      7.44508     -5.86389         0.000079      0.000053     -0.000177
      6.35132     11.53180    -16.45776         0.000071      0.000140      0.000208
      9.03289      5.05972     -9.11857         0.000105      0.000129     -0.000103
      4.42530      5.12872     -2.55458         0.000102     -0.000041      0.000098
      2.09292      7.43228     -6.03047         0.000184      0.000049     -0.000182
     10.86876     11.65132    -16.01507        -0.000109     -0.000110     -0.000288
      9.03699      9.77343     -9.15335         0.000059     -0.000013     -0.000046
      4.39318      9.75514     -5.77801         0.000204     -0.000094     -0.000059
      2.10655      7.45348     -2.78151         0.000303     -0.000023      0.000117
      8.48831      4.54616    -15.84309         0.000619     -0.000077     -0.000001
      9.27497      5.14255    -12.28951         0.000332     -0.000257      0.000090
     11.40732      2.81889     -9.40712         0.000230      0.000108      0.000272
      4.40397      5.13409     -5.88856         0.000057      0.000168     -0.000223
      6.71195      7.48014     -2.55769         0.000008     -0.000064      0.000053
      8.66678      9.22918    -15.95107        -0.000046      0.000193     -0.000405
      8.97694     10.41645    -12.30284         0.000296     -0.000069     -0.000014
      6.71637      2.79321     -8.97331         0.000163      0.000300     -0.000189
      9.05410      5.13538     -5.83417        -0.000116      0.000192      0.000346
      6.73612      2.83595     -2.47700        -0.000203     -0.000066      0.000154
      4.00318      9.29982    -15.88283         0.000158      0.000528     -0.000182
      4.39318      9.23565    -12.08000        -0.000574     -0.000039     -0.000205
      6.75713      7.39143     -9.34693        -0.000028      0.000247      0.000203
      9.06576      9.75007     -5.87570         0.000139     -0.000046     -0.000142
      2.08860      2.85832     -2.52481         0.000265     -0.000168      0.000169
     13.29330      4.44174    -16.10685        -0.000428     -0.000455      0.000501
      4.48618      5.17165    -12.40769         0.000045     -0.000563     -0.000114
     11.35684      7.39079     -9.40268         0.000284      0.000309     -0.000320
 -----------------------------------------------------------------------------------
    total drift:                               -0.004182     -0.001955     -0.001468
```

Strain 4 reversed is ε₄ = −1.5%.

```
point 1
DAV:  27    -0.994705313380E+03   -0.14395E-05   -0.28287E-06  3315   0.160E-02
   1 F= -.99470531E+03 E0= -.99470531E+03  d E =-.251957E-11  mag=     4.0001
  in kB      -1.42965    -1.77642    -1.51579     0.07730     3.14853    -0.01803
  largest force 198.5 meV/Å
point 2
DAV:  11    -0.994711534378E+03   -0.40277E-06   -0.40977E-06  3330   0.126E-02
   1 F= -.99471153E+03 E0= -.99471153E+03  d E =-.295698E-12  mag=     4.0000
  in kB      -1.50241    -1.87224    -1.61606     0.05400     2.16541     0.11045
  largest force 42.7 meV/Å
point 3
DAV:   9    -0.994711681917E+03   -0.12596E-05   -0.56275E-06  3540   0.145E-02
   1 F= -.99471168E+03 E0= -.99471168E+03  d E =-.105445E-13  mag=     4.0000
  in kB      -1.55576    -1.94461    -1.59640     0.07083     2.18774     0.10303
  largest force 33.4 meV/Å
point 4
DAV:   8    -0.994711778349E+03   -0.45509E-06   -0.46788E-06  3615   0.133E-02
   1 F= -.99471178E+03 E0= -.99471178E+03  d E =-.951611E-13  mag=     4.0000
  in kB      -1.50785    -1.92523    -1.63299     0.06326     2.20058     0.11937
  largest force 8.5 meV/Å
point 5
DAV:  14    -0.994711788267E+03   -0.45569E-07   -0.33994E-07  2415   0.595E-03
   1 F= -.99471179E+03 E0= -.99471179E+03  d E =-.105335E-11  mag=     4.0000
  in kB      -1.53532    -1.94140    -1.64448     0.07546     2.19386     0.11862
  largest force 14.7 meV/Å
point 6
DAV:  14    -0.994711801201E+03   -0.14701E-07   -0.27059E-07  2325   0.536E-03
   1 F= -.99471180E+03 E0= -.99471180E+03  d E =-.429521E-11  mag=     4.0000
  in kB      -1.52813    -1.94180    -1.64422     0.07592     2.18920     0.12195
  largest force 3.5 meV/Å
point 7
DAV:  14    -0.994711800874E+03   -0.28813E-07   -0.26586E-07  2280   0.507E-03
   1 F= -.99471180E+03 E0= -.99471180E+03  d E =-.100090E-10  mag=     4.0000
  in kB      -1.52850    -1.93974    -1.63834     0.07367     2.18959     0.11909
  largest force 6.5 meV/Å
point 8
DAV:  14    -0.994711804892E+03   -0.28074E-07   -0.28423E-07  2280   0.573E-03
   1 F= -.99471180E+03 E0= -.99471180E+03  d E =-.727654E-14  mag=     4.0000
  in kB      -1.53461    -1.94561    -1.64648     0.07916     2.18822     0.12163
  largest force 4.2 meV/Å
point 9
DAV:  14    -0.994711805010E+03   -0.27198E-07   -0.25649E-07  2280   0.557E-03
   1 F= -.99471181E+03 E0= -.99471181E+03  d E =-.476453E-14  mag=     4.0000
  in kB      -1.54167    -1.95096    -1.65203     0.08456     2.18640     0.12091
  largest force 3.8 meV/Å
point 10
DAV:  14    -0.994711805148E+03   -0.29759E-08   -0.31784E-08  2280   0.183E-03
   1 F= -.99471181E+03 E0= -.99471181E+03  d E =-.321202E-14  mag=     4.0000
  in kB      -1.54033    -1.94965    -1.65170     0.08452     2.18673     0.12102
  largest force 2.0 meV/Å
```

The last point's cell, positions and forces are:

```
  volume of cell :     1437.41
      direct lattice vectors                 reciprocal lattice vectors
    -0.002786800  9.249857600 -0.091810400    -0.000060740  0.108382993  0.027528713
     9.273650400  0.000811100  0.017268300     0.107782178  0.000300045  0.026957800
     4.187917000  4.267312400-16.791548100     0.000111174 -0.000592292 -0.059676565

 POSITION                                       TOTAL-FORCE (eV/Angst)
 -----------------------------------------------------------------------------------
      6.29783      7.33916    -12.13835        -0.000402      0.000133     -0.000126
      6.64309      9.88365    -13.80575        -0.000277      0.000295      0.000003
      8.96974      7.92158    -13.51391        -0.001623     -0.000228     -0.000165
     11.72467      7.21495    -12.31220        -0.000269     -0.000000      0.000330
     11.40211      9.80226    -13.71904         0.000081      0.001388     -0.000079
     11.10182      3.30229    -12.24285         0.000016     -0.000252      0.000171
      4.37808     12.02268    -13.89915        -0.000018      0.000392     -0.000079
      7.42946      3.52395    -13.42546        -0.000693     -0.000319     -0.000484
      7.14948      8.00954    -13.50414         0.000923      0.000940     -0.000035
     10.88662      8.07577    -13.59250         0.000421     -0.000195      0.000406
     11.85835     11.74128    -13.68912         0.000053     -0.000119      0.000708
      6.25091     11.64387    -14.13248         0.001805      0.000559      0.000585
      9.02726      5.21533     -2.57770         0.000034      0.000007     -0.000158
      2.08735      2.92031     -5.90454         0.000109     -0.000059     -0.000038
     11.01198      7.06115    -16.01089        -0.000497     -0.000182     -0.000471
      4.42594      9.89436     -9.13894         0.000255     -0.000157      0.000092
      9.05273      9.82238     -2.70443         0.000081     -0.000027      0.000014
      6.73532      2.90436     -5.86258         0.000225     -0.000122      0.000046
      6.19738      7.13159    -15.83964         0.000098      0.000021     -0.000052
      4.45925      5.20246     -9.24873         0.000151     -0.000209     -0.000053
      4.38047      9.85522     -2.58761        -0.000089     -0.000153     -0.000079
      6.72443      7.53586     -5.97026         0.000128     -0.000063     -0.000005
      6.35161     11.76986    -16.61743        -0.000174     -0.000200      0.000259
      9.03205      5.19690     -9.19470         0.000170     -0.000201     -0.000145
      4.42339      5.17591     -2.63427        -0.000002      0.000140     -0.000054
      2.09584      7.52211     -6.14334         0.000210     -0.000047      0.000191
     10.85030     11.89681    -16.16329        -0.000260      0.000030      0.000257
      9.04883      9.90243     -9.29897         0.000113     -0.000086      0.000015
      4.39245      9.84445     -5.92291         0.000010     -0.000415      0.000224
      2.10565      7.50189     -2.88605         0.000107      0.000227     -0.000374
      8.47390      4.81553    -15.90560         0.000028     -0.000147      0.000073
      9.29053      5.33077    -12.35563         0.000523      0.000268     -0.000169
     11.41084      2.96148     -9.44298        -0.000110      0.000115     -0.000423
      4.40417      5.22207     -5.96291        -0.000240      0.000485     -0.000303
      6.70149      7.52857     -2.65989         0.000008     -0.000174     -0.000846
      8.66425      9.47034    -16.08421        -0.000105     -0.000285      0.000324
      8.97723     10.60292    -12.44175         0.000941     -0.000204     -0.000177
      6.72209      2.92050     -9.02367        -0.000363      0.000167      0.000404
      9.05411      5.22717     -5.91261        -0.000041      0.000196     -0.000059
      6.73432      2.88443     -2.53552         0.000179     -0.000148      0.000099
      3.99082      9.54777    -16.03756         0.000196     -0.000587      0.000128
      4.39429      9.41688    -12.23934        -0.000429     -0.000316      0.000056
      6.76024      7.53632     -9.45704        -0.000411      0.000043      0.000126
      9.06618      9.83643     -6.01863        -0.000270     -0.000328      0.000315
      2.08084      2.91198     -2.56313        -0.000185     -0.000354     -0.000204
     13.27903      4.68502    -16.16445         0.000250      0.000024     -0.000263
      4.52043      5.33900    -12.47133        -0.000476      0.000051      0.000344
     11.37023      7.53139     -9.51805        -0.000185      0.000097     -0.000327
 -----------------------------------------------------------------------------------
    total drift:                                0.001066     -0.001159      0.005261
```

Strain 5 is ε₅ = 1.5%.

```
point 1
DAV:  27    -0.994704288563E+03   -0.20297E-05   -0.26986E-06  3315   0.144E-02
   1 F= -.99470429E+03 E0= -.99470429E+03  d E =-.251848E-12  mag=     4.0001
  in kB      -1.27837    -1.45361    -1.38038     0.02060    -0.00758    -3.25865
  largest force 199.0 meV/Å
point 2
DAV:  11    -0.994711140347E+03   -0.10732E-08   -0.17337E-05  4995   0.139E-02
   1 F= -.99471114E+03 E0= -.99471114E+03  d E =-.148828E-12  mag=     4.0000
  in kB      -1.04454    -1.22779    -1.62505     0.17012    -0.15261    -2.14624
  largest force 38.5 meV/Å
point 3
DAV:  11    -0.994709315374E+03    0.22557E-06   -0.40208E-06  3450   0.125E-02
   1 F= -.99470932E+03 E0= -.99470932E+03  d E =-.368162E-14  mag=     4.0000
  in kB      -1.29725    -1.35346    -1.62719     0.27989    -0.07278    -2.00612
  largest force 66.8 meV/Å
point 4
DAV:  10    -0.994711760736E+03   -0.99470E-07   -0.10337E-05  4320   0.165E-02
   1 F= -.99471176E+03 E0= -.99471176E+03  d E =-.333807E-13  mag=     4.0000
  in kB      -1.11139    -1.30687    -1.64110     0.20194    -0.12986    -2.16360
  largest force 6.1 meV/Å
point 5
DAV:  14    -0.994711695196E+03   -0.86438E-07   -0.51684E-07  2370   0.764E-03
   1 F= -.99471170E+03 E0= -.99471170E+03  d E =-.148613E-11  mag=     4.0000
  in kB      -1.17160    -1.33325    -1.63564     0.22582    -0.12573    -2.16380
  largest force 13.0 meV/Å
point 6
DAV:  14    -0.994711770334E+03   -0.94224E-09   -0.30673E-07  2370   0.589E-03
   1 F= -.99471177E+03 E0= -.99471177E+03  d E =-.125046E-10  mag=     4.0000
  in kB      -1.13572    -1.32004    -1.64764     0.21930    -0.13347    -2.15546
  largest force 1.7 meV/Å
point 7
DAV:  14    -0.994711770427E+03   -0.34161E-08   -0.42568E-08  2280   0.209E-03
   1 F= -.99471177E+03 E0= -.99471177E+03  d E =-.176333E-15  mag=     4.0000
  in kB      -1.13524    -1.31975    -1.64717     0.21927    -0.13323    -2.15557
  largest force 2.2 meV/Å
```

The last point's cell, positions and forces are:

```
  volume of cell :     1437.41
      direct lattice vectors                 reciprocal lattice vectors
    -0.002955100  9.249689300 -0.022458600    -0.000261124  0.108176528  0.026717800
     9.273780000  0.000940700  0.086827800     0.107586063  0.000097862  0.026148655
     4.062213400  4.141608800-16.729076600     0.000558747 -0.000144718 -0.059676313

 POSITION                                       TOTAL-FORCE (eV/Angst)
 -----------------------------------------------------------------------------------
      6.19657      7.24591    -12.01547         0.000174      0.000039     -0.000387
      6.54369      9.78248    -13.68144        -0.000338      0.000250      0.000252
      8.87020      7.83336    -13.37323        -0.000046     -0.000104      0.000045
     11.62565      7.10948    -12.16844         0.000123      0.000042      0.000374
     11.31372      9.70256    -13.55189        -0.000381     -0.000085     -0.000878
     11.00121      3.20125    -12.13739        -0.000497     -0.000268     -0.000256
      4.27691     11.92602    -13.78109        -0.000812      0.000103     -0.000221
      7.32318      3.42650    -13.36480        -0.000237      0.000180      0.000334
      7.05101      7.91300    -13.37716        -0.000236     -0.000348      0.000982
     10.78973      7.97969    -13.44249        -0.000792      0.000014     -0.000689
     11.75999     11.64242    -13.51377         0.001452      0.000884      0.001380
      6.14776     11.54183    -14.00615         0.000296     -0.000382     -0.000641
      9.00796      5.19445     -2.46824         0.000133     -0.000038      0.000134
      2.04430      2.87557     -5.86403         0.000135     -0.000005      0.000105
     10.89255      6.94799    -15.86258        -0.000136     -0.000108     -0.000007
      4.36240      9.82932     -9.03694         0.000073     -0.000105     -0.000013
      9.03063      9.80110     -2.56780         0.000070     -0.000124      0.000101
      6.69157      2.85990     -5.78878         0.000094     -0.000007      0.000132
      6.07420      7.00923    -15.69719        -0.000042      0.000039     -0.000333
      4.38881      5.12934     -9.18040         0.000102      0.000130     -0.000055
      4.36043      9.83671     -2.48659         0.000128     -0.000096      0.000178
      6.68046      7.49219     -5.86106         0.000101     -0.000054     -0.000024
      6.23689     11.65605    -16.49130        -0.000170     -0.000076     -0.000008
      8.96682      5.13133     -9.08756        -0.000040      0.000013     -0.000220
      4.39959      5.15264     -2.56411         0.000091     -0.000016      0.000195
      2.05168      7.47707     -6.07372         0.000084     -0.000024     -0.000005
     10.73292     11.77724    -15.98734         0.000002     -0.000071     -0.000203
      8.98170      9.83351     -9.16001        -0.000024      0.000049     -0.000047
      4.34944      9.80060     -5.82006         0.000072     -0.000168     -0.000276
      2.08322      7.48041     -2.82011         0.000137     -0.000008     -0.000140
      8.35211      4.69013    -15.80506        -0.000655      0.000624     -0.001543
      9.20495      5.23194    -12.25550         0.000643     -0.000439      0.000018
     11.34063      2.88809     -9.34511         0.000152     -0.000091      0.000545
      4.36113      5.17834     -5.89571         0.000083      0.000188     -0.000437
      6.67908      7.50889     -2.55228         0.000162      0.000022      0.000127
      8.53871      9.34797    -15.95850        -0.000128      0.000105      0.000538
      8.87441     10.50846    -12.30751         0.000413     -0.000076      0.000024
      6.65736      2.85590     -8.95047        -0.000012      0.000118     -0.000238
      9.01065      5.18292     -5.80722        -0.000017      0.000095     -0.000522
      6.71211      2.86207     -2.46116         0.000134      0.000132      0.000057
      3.87331      9.43075    -15.93883        -0.000327      0.000330      0.000334
      4.29186      9.31946    -12.13128         0.000163     -0.000044      0.000222
      6.68855      7.46559     -9.35205         0.000114     -0.000128      0.000302
      9.02362      9.79313     -5.88158        -0.000019     -0.000095     -0.000346
      2.05905      2.88737     -2.52992         0.000012      0.000082      0.000017
     13.15701      4.56759    -16.03504        -0.000411     -0.000308      0.000433
      4.44027      5.24903    -12.41385         0.000039     -0.000248      0.000581
     11.29788      7.45464     -9.37785         0.000139      0.000074      0.000077
 -----------------------------------------------------------------------------------
    total drift:                               -0.002590     -0.001355      0.003308
```

Strain 5 reversed is ε₅ = −1.5%.

```
point 1
DAV:  28    -0.994704785439E+03   -0.22478E-06   -0.19355E-06  3045   0.147E-02
   1 F= -.99470479E+03 E0= -.99470479E+03  d E =-.283085E-12  mag=     4.0000
  in kB      -1.63059    -1.31839    -1.49099    -0.04208    -0.00505     3.21318
  largest force 201.6 meV/Å
point 2
DAV:  10    -0.994711844813E+03   -0.14858E-05   -0.16040E-05  5160   0.148E-02
   1 F= -.99471184E+03 E0= -.99471184E+03  d E =-.542616E-26  mag=     4.0000
  in kB      -1.83704    -1.56856    -1.33071    -0.20567     0.09980     2.15858
  largest force 22.1 meV/Å
point 3
DAV:   7    -0.994711967065E+03   -0.10737E-05   -0.32620E-06  3375   0.129E-02
   1 F= -.99471197E+03 E0= -.99471197E+03  d E =-.918198E-15  mag=     4.0000
  in kB      -1.83760    -1.53895    -1.32568    -0.20207     0.10345     2.15417
  largest force 12.0 meV/Å
point 4
DAV:   7    -0.994711989448E+03   -0.18363E-05   -0.42460E-06  3480   0.128E-02
   1 F= -.99471199E+03 E0= -.99471199E+03  d E =-.424107E-13  mag=     4.0000
  in kB      -1.84351    -1.52173    -1.31191    -0.21771     0.12847     2.13347
  largest force 5.7 meV/Å
point 5
DAV:  14    -0.994711996405E+03   -0.21286E-07   -0.35703E-07  2475   0.574E-03
   1 F= -.99471200E+03 E0= -.99471200E+03  d E =-.989902E-12  mag=     4.0000
  in kB      -1.84746    -1.51821    -1.30242    -0.23602     0.13012     2.12089
  largest force 4.3 meV/Å
point 6
DAV:  14    -0.994712006530E+03   -0.30075E-07   -0.27426E-07  2280   0.505E-03
   1 F= -.99471201E+03 E0= -.99471201E+03  d E =-.472142E-11  mag=     4.0000
  in kB      -1.84606    -1.52683    -1.31043    -0.22458     0.11894     2.13234
  largest force 4.1 meV/Å
point 7
DAV:  14    -0.994712010196E+03   -0.33328E-07   -0.31839E-07  2280   0.606E-03
   1 F= -.99471201E+03 E0= -.99471201E+03  d E =-.116605E-10  mag=     4.0000
  in kB      -1.84617    -1.52134    -1.30147    -0.22044     0.12491     2.13051
  largest force 3.6 meV/Å
point 8
DAV:  14    -0.994712009968E+03   -0.31403E-07   -0.32468E-07  2280   0.637E-03
   1 F= -.99471201E+03 E0= -.99471201E+03  d E =-.567573E-11  mag=     4.0000
  in kB      -1.84087    -1.51706    -1.30224    -0.22367     0.12463     2.13059
  largest force 4.3 meV/Å
point 9
DAV:  27    -0.994712012162E+03   -0.23409E-05   -0.29901E-06  3315   0.155E-02
   1 F= -.99471201E+03 E0= -.99471201E+03  d E =-.168798E-12  mag=     4.0001
  in kB      -1.82611    -1.49678    -1.27686    -0.21958     0.12315     2.12925
  largest force 2.9 meV/Å
point 10
DAV:  14    -0.994712010475E+03    0.37144E-08   -0.98397E-08  2700   0.344E-03
   1 F= -.99471201E+03 E0= -.99471201E+03  d E =-.893319E-27  mag=     4.0000
  in kB      -1.84455    -1.51916    -1.29750    -0.22039     0.12432     2.13014
  largest force 2.4 meV/Å
```

The last point's cell, positions and forces are:

```
  volume of cell :     1437.41
      direct lattice vectors                 reciprocal lattice vectors
    -0.002618500  9.249689300 -0.022416800     0.000139636  0.108176528  0.026716888
     9.273520800  0.000940700 -0.052277000     0.107990420  0.000097861  0.027765478
     4.313620600  4.141608800-16.791895400    -0.000336385 -0.000144718 -0.059674645

 POSITION                                       TOTAL-FORCE (eV/Angst)
 -----------------------------------------------------------------------------------
      6.38259      7.23964    -12.14034        -0.000967     -0.000674      0.000768
      6.72312      9.78088    -13.78516        -0.000592      0.001189     -0.000853
      9.06315      7.84103    -13.50912         0.000449      0.000172     -0.000405
     11.81459      7.13839    -12.30584        -0.000098     -0.000108      0.000359
     11.50216      9.71074    -13.72937         0.000450      0.001711     -0.000075
     11.20133      3.22318    -12.33281        -0.000083     -0.000067      0.000366
      4.48292     11.94039    -13.84848         0.000388      0.000056      0.000223
      7.55466      3.41072    -13.48752         0.000152     -0.000206     -0.000250
      7.23873      7.91794    -13.49990         0.001285     -0.000054      0.000217
     10.98040      7.98835    -13.59226         0.000068     -0.000652      0.000373
     11.96049     11.65040    -13.70521        -0.000183     -0.002344     -0.000374
      6.34835     11.54732    -14.10222        -0.000244     -0.000780      0.000779
      9.05613      5.18116     -2.60085        -0.000060      0.000144     -0.000059
      2.13270      2.87303     -5.90349        -0.000071      0.000074     -0.000147
     11.13602      6.93048    -15.99377        -0.000093     -0.000299     -0.000823
      4.48939      9.82821     -9.09300         0.000004      0.000004     -0.000017
      9.07759      9.79993     -2.70679        -0.000004     -0.000024      0.000049
      6.77806      2.85963     -5.88110        -0.000082      0.000043     -0.000285
      6.33804      7.00776    -15.84020        -0.000223     -0.000061     -0.000635
      4.51766      5.13896     -9.23940         0.000022     -0.000116      0.000027
      4.40967      9.82394     -2.55085        -0.000076      0.000087     -0.000119
      6.77155      7.48801     -5.97392        -0.000048      0.000084      0.000062
      6.46702     11.64275    -16.58473         0.000247     -0.000024     -0.000130
      9.09738      5.12600     -9.22510         0.000060     -0.000061      0.000187
      4.44974      5.15029     -2.62557        -0.000030      0.000152     -0.000047
      2.13773      7.47681     -6.09979        -0.000036      0.000121     -0.000100
     10.98735     11.76764    -16.19318         0.000180      0.000130      0.000321
      9.10307      9.84289     -9.29301         0.000051      0.000003      0.000121
      4.43675      9.79852     -5.88006        -0.000117      0.000079      0.000129
      2.13027      7.47400     -2.84787        -0.000062      0.000211      0.000213
      8.61133      4.66699    -15.94079         0.000403      0.000297      0.000339
      9.35881      5.24403    -12.38829         0.000150      0.000701     -0.000237
     11.47663      2.89279     -9.50548        -0.000157      0.000032      0.000182
      4.44728      5.17698     -5.95623        -0.000001      0.000210     -0.000090
      6.73506      7.49832     -2.66665        -0.000112      0.000368     -0.000149
      8.79306      9.34974    -16.07800        -0.000099     -0.000359      0.000421
      9.07951     10.51300    -12.43808        -0.000381     -0.000857      0.000271
      6.78057      2.85827     -9.04501         0.000159     -0.000141     -0.000204
      9.09812      5.17911     -5.93912        -0.000011      0.000109     -0.000085
      6.75924      2.85690     -2.55000        -0.000118      0.000059      0.000181
      4.12196      9.41501    -15.98187        -0.000039     -0.000446      0.000430
      4.49486      9.33562    -12.18745         0.000267     -0.000421     -0.000316
      6.82736      7.46263     -9.45216         0.000238      0.000240     -0.000236
      9.10863      9.79262     -6.01296        -0.000119      0.000170     -0.000084
      2.11090      2.88153     -2.55797        -0.000019      0.000141     -0.000189
     13.41698      4.55638    -16.23640        -0.000633      0.000566      0.000238
      4.56334      5.26398    -12.46640         0.000036      0.000292      0.000084
     11.42870      7.46849     -9.54212         0.000148      0.000246     -0.000429
 -----------------------------------------------------------------------------------
    total drift:                               -0.001753     -0.000818      0.001500
```

Strain 6 is ε₆ = 1.5%.

```
point 1
DAV:  27    -0.994676916053E+03   -0.22545E-05   -0.24503E-06  3315   0.144E-02
   1 F= -.99467692E+03 E0= -.99467692E+03  d E =-.953853E-16  mag=     4.0000
  in kB      -1.45324    -1.40424    -1.40295    -7.31653    -0.08978     0.02237
  largest force 220.7 meV/Å
point 2
DAV:  12    -0.994685763425E+03   -0.37236E-06   -0.39290E-06  3390   0.138E-02
   1 F= -.99468576E+03 E0= -.99468576E+03  d E =-.143313E-12  mag=     4.0000
  in kB      -1.41798    -1.22774    -1.56988    -6.00222    -0.05557     0.19112
  largest force 27.2 meV/Å
point 3
DAV:   8    -0.994686037270E+03   -0.18945E-05   -0.70549E-06  3615   0.152E-02
   1 F= -.99468604E+03 E0= -.99468604E+03  d E =-.232432E-14  mag=     4.0000
  in kB      -1.44183    -1.29285    -1.63089    -5.97981    -0.08232     0.20896
  largest force 25.8 meV/Å
point 4
DAV:   7    -0.994686135404E+03   -0.14525E-05   -0.53998E-06  3510   0.137E-02
   1 F= -.99468614E+03 E0= -.99468614E+03  d E =-.545069E-15  mag=     4.0000
  in kB      -1.43176    -1.30549    -1.66218    -5.93845    -0.08923     0.22051
  largest force 8.7 meV/Å
point 5
DAV:  14    -0.994686119819E+03   -0.34262E-07   -0.40947E-07  2610   0.672E-03
   1 F= -.99468612E+03 E0= -.99468612E+03  d E =-.259118E-15  mag=     4.0000
  in kB      -1.41356    -1.28101    -1.67215    -5.89214    -0.09976     0.23104
  largest force 7.8 meV/Å
point 6
DAV:  14    -0.994686155101E+03   -0.16287E-07   -0.24527E-07  2280   0.515E-03
   1 F= -.99468616E+03 E0= -.99468616E+03  d E =-.179928E-15  mag=     4.0000
  in kB      -1.41836    -1.28051    -1.65225    -5.93111    -0.09341     0.22165
  largest force 3.8 meV/Å
point 7
DAV:  14    -0.994686153772E+03   -0.22541E-07   -0.30989E-07  2280   0.574E-03
   1 F= -.99468615E+03 E0= -.99468615E+03  d E =-.134192E-15  mag=     4.0000
  in kB      -1.42197    -1.29128    -1.65510    -5.92954    -0.09648     0.22671
  largest force 3.6 meV/Å
point 8
DAV:  14    -0.994686158232E+03   -0.34641E-07   -0.35233E-07  2280   0.646E-03
   1 F= -.99468616E+03 E0= -.99468616E+03  d E =-.135527E-15  mag=     4.0000
  in kB      -1.41583    -1.28034    -1.64818    -5.93070    -0.09081     0.22476
  largest force 3.8 meV/Å
point 9
DAV:  14    -0.994686153311E+03   -0.28333E-07   -0.26926E-07  2280   0.510E-03
   1 F= -.99468615E+03 E0= -.99468615E+03  d E =-.139635E-15  mag=     4.0000
  in kB      -1.40627    -1.26227    -1.64181    -5.94049    -0.08512     0.22055
  largest force 3.5 meV/Å
point 10
DAV:  14    -0.994686153453E+03   -0.55952E-08   -0.54017E-08  2280   0.216E-03
   1 F= -.99468615E+03 E0= -.99468615E+03  d E =-.135188E-15  mag=     4.0000
  in kB      -1.40556    -1.26146    -1.63998    -5.94070    -0.08522     0.22019
  largest force 2.9 meV/Å
```

The last point's cell, positions and forces are:

```
  volume of cell :     1437.41
      direct lattice vectors                 reciprocal lattice vectors
     0.066585900  9.249668400 -0.022437700    -0.000872114  0.108183069  0.026715841
     9.273657500  0.070493100  0.017275400     0.107787507 -0.000710545  0.026955550
     4.218979100  4.173018200-16.760486000     0.000112266 -0.000145560 -0.059672123

 POSITION                                       TOTAL-FORCE (eV/Angst)
 -----------------------------------------------------------------------------------
      6.38131      7.28047    -12.07828        -0.000524     -0.001700      0.000387
      6.70639      9.83604    -13.72641        -0.000340      0.001212     -0.000820
      9.04119      7.91026    -13.44375        -0.000528     -0.000984     -0.001886
     11.80019      7.20947    -12.24233         0.000209     -0.001104      0.000056
     11.48227      9.78855    -13.64895         0.000714      0.001870     -0.000630
     11.08900      3.27193    -12.22585        -0.000035     -0.001558      0.000830
      4.44992     11.96916    -13.81278         0.000011     -0.000193      0.000127
      7.41779      3.48487    -13.40654        -0.000598     -0.000555     -0.000069
      7.22138      7.97308    -13.43916        -0.000042      0.001087      0.000473
     10.96118      8.06370    -13.52222        -0.000438     -0.000561      0.002312
     11.92999     11.73358    -13.60715        -0.000424     -0.000890     -0.001281
      6.31572     11.59596    -14.05030         0.000357     -0.000697     -0.000328
      9.06830      5.25633     -2.53611         0.000337      0.000149     -0.000107
      2.11234      2.88928     -5.88205        -0.000045     -0.000009     -0.000164
     11.05859      7.02712    -15.93893        -0.000129      0.000231     -0.002434
      4.50925      9.86226     -9.06691        -0.000048     -0.000218      0.000172
      9.12515      9.86915     -2.63389         0.000163      0.000445      0.000133
      6.75787      2.90964     -5.83524         0.000225      0.000084     -0.000351
      6.25225      7.05798    -15.75725        -0.000371     -0.000004     -0.001038
      4.49765      5.16698     -9.21748        -0.000072     -0.000172      0.000013
      4.45597      9.86257     -2.51674        -0.000102      0.000447     -0.000216
      6.78335      7.54003     -5.91775         0.000026      0.000020      0.000038
      6.43475     11.70027    -16.53365         0.000412      0.000443      0.000419
      9.07401      5.19425     -9.15586         0.000050     -0.000191      0.000552
      4.45874      5.18693     -2.59496        -0.000212      0.000203      0.000134
      2.15274      7.49173     -6.08784        -0.000068      0.000141      0.000160
     10.94440     11.85705    -16.09479         0.000141      0.000274      0.000131
      9.12639      9.89993     -9.22446         0.000145     -0.000063      0.000381
      4.46685      9.83148     -5.85249        -0.000336      0.000224     -0.000162
      2.15961      7.49446     -2.83315        -0.000316     -0.000130     -0.000499
      8.50071      4.73780    -15.87484         0.001093      0.002090      0.001756
      9.30968      5.31447    -12.32306         0.000303      0.001124      0.000128
     11.43563      2.97627     -9.43312        -0.000137      0.000256      0.000879
      4.44370      5.20904     -5.92767        -0.000290      0.000272     -0.000822
      6.76062      7.55452     -2.61127         0.000580      0.000423     -0.000650
      8.73791      9.41758    -16.01613         0.000682     -0.001181      0.000997
      9.04857     10.57790    -12.36677         0.001009      0.000144      0.000110
      6.74793      2.90391     -8.99702         0.000400      0.000773      0.000007
      9.09566      5.24909     -5.87540         0.000286     -0.000192     -0.000755
      6.75408      2.91106     -2.50839        -0.000045     -0.000646      0.001234
      4.06328      9.45836    -15.96514        -0.000554     -0.001211      0.000564
      4.46385      9.35600    -12.16167        -0.000733     -0.001050      0.000342
      6.81976      7.51627     -9.39408         0.000396      0.000273     -0.001065
      9.14282      9.86119     -5.94477         0.000038      0.000137     -0.000558
      2.10421      2.90139     -2.54230        -0.000274     -0.000150      0.000429
     13.30184      4.66501    -16.12856        -0.000458      0.000810     -0.000329
      4.60073      5.28938    -12.44949        -0.000601      0.000346      0.001248
     11.42649      7.54058     -9.46996         0.000147     -0.000016      0.000152
 -----------------------------------------------------------------------------------
    total drift:                               -0.000926     -0.003882      0.000682
```

Strain 6 reversed is ε₆ = −1.5%.

```
point 1
DAV:  27    -0.994677208489E+03   -0.52101E-06   -0.27093E-06  3285   0.157E-02
   1 F= -.99467721E+03 E0= -.99467721E+03  d E =-.155068E-18  mag=     4.0001
  in kB      -0.84335    -0.87838    -1.40902     7.29805     0.08679    -0.04313
  largest force 233.8 meV/Å
point 2
DAV:  11    -0.994685314307E+03   -0.16443E-05   -0.23211E-05  5430   0.150E-02
   1 F= -.99468531E+03 E0= -.99468531E+03  d E =-.411252E-15  mag=     4.0000
  in kB      -0.89770    -1.01422    -1.32741     6.04634     0.05496    -0.19794
  largest force 32.8 meV/Å
point 3
DAV:   8    -0.994685509256E+03   -0.13422E-05   -0.86455E-06  3960   0.152E-02
   1 F= -.99468551E+03 E0= -.99468551E+03  d E =-.673639E-12  mag=     4.0000
  in kB      -0.93534    -1.04057    -1.25070     6.01975     0.07046    -0.22326
  largest force 38.1 meV/Å
point 4
DAV:   8    -0.994685708313E+03   -0.14719E-06   -0.29944E-06  3225   0.141E-02
   1 F= -.99468571E+03 E0= -.99468571E+03  d E =-.104472E-11  mag=     4.0000
  in kB      -0.92406    -1.01658    -1.25186     6.03609     0.06143    -0.22354
  largest force 9.1 meV/Å
point 5
DAV:  14    -0.994685709662E+03   -0.29628E-07   -0.31657E-07  2415   0.624E-03
   1 F= -.99468571E+03 E0= -.99468571E+03  d E =-.478020E-29  mag=     4.0000
  in kB      -0.93214    -1.01946    -1.25779     6.02762     0.06693    -0.22599
  largest force 10.1 meV/Å
point 6
DAV:  14    -0.994685715567E+03   -0.25499E-07   -0.28295E-07  2280   0.546E-03
   1 F= -.99468572E+03 E0= -.99468572E+03  d E =-.130195E-10  mag=     4.0000
  in kB      -0.92871    -1.01962    -1.26136     6.03845     0.06502    -0.21973
  largest force 3.7 meV/Å
point 7
DAV:  14    -0.994685714694E+03   -0.29107E-07   -0.28789E-07  2280   0.563E-03
   1 F= -.99468571E+03 E0= -.99468571E+03  d E =-.664148E-12  mag=     4.0000
  in kB      -0.93235    -1.02049    -1.25732     6.04602     0.06830    -0.22137
  largest force 4.2 meV/Å
point 8
DAV:  14    -0.994685717992E+03   -0.27747E-07   -0.29258E-07  2280   0.586E-03
   1 F= -.99468572E+03 E0= -.99468572E+03  d E =-.302536E-15  mag=     4.0000
  in kB      -0.92554    -1.01733    -1.25940     6.03669     0.06395    -0.22074
  largest force 4.4 meV/Å
point 9
DAV:  14    -0.994685716252E+03   -0.23156E-07   -0.23312E-07  2280   0.541E-03
   1 F= -.99468572E+03 E0= -.99468572E+03  d E =-.702062E-14  mag=     4.0000
  in kB      -0.92626    -1.01574    -1.26138     6.03801     0.06624    -0.22199
  largest force 5.9 meV/Å
point 10
DAV:  14    -0.994685716390E+03   -0.21355E-08   -0.38637E-08  2280   0.230E-03
   1 F= -.99468572E+03 E0= -.99468572E+03  d E =-.108826E-12  mag=     4.0000
  in kB      -0.92648    -1.01610    -1.26131     6.03807     0.06577    -0.22205
  largest force 2.7 meV/Å
```

The last point's cell, positions and forces are:

```
  volume of cell :     1437.41
      direct lattice vectors                 reciprocal lattice vectors
    -0.072159500  9.249710200 -0.022437700     0.000750626  0.108182158  0.026715841
     9.273643300 -0.068611700  0.017275400     0.107788976  0.000906279  0.026955550
     4.156854900  4.110199400-16.760486000     0.000110096 -0.000143892 -0.059672123

 POSITION                                       TOTAL-FORCE (eV/Angst)
 -----------------------------------------------------------------------------------
      6.20167      7.20621    -12.07535         0.000263      0.000271     -0.000122
      6.56037      9.72658    -13.74106        -0.000231      0.000336     -0.000280
      8.89341      7.76322    -13.43919         0.000159      0.000398     -0.000142
     11.64327      7.03873    -12.23406         0.000028      0.000572     -0.000012
     11.33398      9.62405    -13.63384        -0.000132     -0.000107      0.000085
     11.11101      3.14766    -12.24258        -0.000592      0.000365     -0.000388
      4.30897     11.89679    -13.81634         0.000185      0.000118     -0.000259
      7.45834      3.35080    -13.44491        -0.000505      0.000354     -0.000202
      7.06991      7.85760    -13.43757         0.000443     -0.001643      0.002126
     10.81011      7.90364    -13.51431        -0.000509     -0.000864     -0.001031
     11.78971     11.55822    -13.61102         0.000357     -0.000565     -0.000969
      6.17945     11.49192    -14.05850         0.001071     -0.000458      0.000923
      8.99546      5.12035     -2.53250        -0.000007      0.000003      0.000085
      2.06445      2.85983     -5.88445         0.000095     -0.000042     -0.000116
     10.96886      6.85269    -15.91982         0.000031      0.000011      0.000304
      4.34286      9.79491     -9.06257         0.000010      0.000057     -0.000158
      8.98269      9.73272     -2.64009        -0.000014     -0.000025     -0.000094
      6.71120      2.81021     -5.83451         0.000010     -0.000046      0.000006
      6.15869      6.95951    -15.77917        -0.000027      0.000036      0.000226
      4.40983      5.10142     -9.20296        -0.000010     -0.000056     -0.000081
      4.31323      9.79848     -2.52044        -0.000005     -0.000011     -0.000087
      6.66844      7.44053     -5.91649         0.000036     -0.000040     -0.000094
      6.26791     11.59913    -16.54285        -0.000148      0.000195     -0.000059
      8.99093      5.06200     -9.15702         0.000083      0.000036     -0.000061
      4.39033      5.11718     -2.59409         0.000012      0.000039     -0.000157
      2.03619      7.46247     -6.08706        -0.000030     -0.000015     -0.000020
     10.77473     11.68954    -16.08518         0.000008      0.000178     -0.000148
      8.95866      9.77649     -9.22750         0.000009      0.000020     -0.000091
      4.31874      9.76758     -5.84760        -0.000428      0.000256     -0.000064
      2.05335      7.46078     -2.83570        -0.000144      0.000045     -0.000195
      8.46026      4.61993    -15.87386        -0.000018     -0.000175      0.000560
      9.25486      5.15924    -12.32085        -0.000382     -0.000279      0.000205
     11.38263      2.80369     -9.41801        -0.000357      0.000175     -0.000187
      4.36423      5.14654     -5.92445        -0.000396     -0.000068      0.000171
      6.65313      7.45349     -2.60712        -0.000297      0.000194      0.000373
      8.59333      9.28191    -16.01929        -0.000381      0.000037      0.000497
      8.90457     10.44198    -12.37802         0.000310     -0.000003      0.000331
      6.69001      2.80958     -8.99808        -0.000117     -0.000349     -0.000125
      9.01300      5.11334     -5.87106         0.000112      0.000275     -0.000220
      6.71697      2.80904     -2.50313        -0.000087      0.000254     -0.000352
      3.93115      9.38826    -15.95503         0.000404      0.000218     -0.000119
      4.32332      9.29856    -12.15701        -0.000187      0.000242     -0.000102
      6.69731      7.41180     -9.40854         0.000101      0.000219      0.000115
      8.98933      9.72532     -5.94917         0.000228      0.000016     -0.000119
      2.06544      2.86883     -2.54486        -0.000004      0.000051     -0.000049
     13.27084      4.45751    -16.14187         0.000553     -0.000150      0.000245
      4.40986      5.22613    -12.43150         0.000510     -0.000170     -0.000314
     11.29986      7.38206     -9.45235        -0.000011      0.000096      0.000167
 -----------------------------------------------------------------------------------
    total drift:                                0.000200     -0.001792      0.003584
```

### From the stresses to their changes

With a finite basis, VASP's normal stresses carry an offset, which its energies don't, and which falls as one over the volume. It can be read from any strain that changes the volume, provided that both its cells settled and stayed in the same state. Between the two signs, Simpson's rule gives the work per volume as (σ₊ + 4σ₀ + σ₋)·ε/3, and the excess of that over the rise in energy per volume, divided by the change in relative volume, is the offset.

| strain | work (MPa) | rise in energy (MPa) | change in relative volume | offset (GPa) |
| --- | --- | --- | --- | --- |
| 1 | 2.78 | -0.24 | 0.020 | 0.151 |
| 2 | 2.78 | -0.20 | 0.020 | 0.149 |
| 3 | 2.71 | -0.18 | 0.020 | 0.145 |

Their median, 0.149 GPa, times the unstrained volume over the cell's own, is taken off every normal stress from here on. The values span 0.006 GPa. That leaves the unstrained cell with a stress of -0.005 -0.005 -0.002 0.000 0.001 0.001 GPa.

Strain 1. Less the offset, the relaxed stress is 0.794 0.356 0.226 -0.006 -0.025 0.017 GPa, and the opposite strain's -0.835 -0.390 -0.233 0.010 0.023 -0.017. Half their difference is 0.814 0.373 0.229 -0.008 -0.024 0.017 GPa. From the first points, with the atoms clamped, it is 1.052 0.491 0.240 -0.003 -0.012 0.021 GPa. The atoms relaxed away from where the strain put them. Taking half the difference between the two signs, the root mean square and the largest shift of each element are, in mÅ: N 16.9 and 24.2; V 18.7 and 22.6; Se 12.6 and 25.3; Ba 14.0 and 26.8.

Strain 2. Less the offset, the relaxed stress is 0.353 0.781 0.201 -0.030 -0.006 0.009 GPa, and the opposite strain's -0.392 -0.822 -0.209 0.029 0.008 -0.009. Half their difference is 0.373 0.801 0.205 -0.029 -0.007 0.009 GPa. From the first points, with the atoms clamped, it is 0.491 1.001 0.219 -0.022 0.005 0.018 GPa. The atoms relaxed away from where the strain put them. Taking half the difference between the two signs, the root mean square and the largest shift of each element are, in mÅ: N 17.6 and 33.1; V 16.8 and 22.6; Se 12.4 and 26.3; Ba 14.2 and 34.6.

Strain 3. Less the offset, the relaxed stress is 0.217 0.196 0.742 -0.010 0.010 0.013 GPa, and the opposite strain's -0.242 -0.213 -0.817 0.012 -0.013 -0.015. Half their difference is 0.230 0.205 0.779 -0.011 0.012 0.014 GPa. From the first points, with the atoms clamped, it is 0.240 0.220 0.981 -0.006 -0.003 0.000 GPa. The atoms relaxed away from where the strain put them. Taking half the difference between the two signs, the root mean square and the largest shift of each element are, in mÅ: N 20.4 and 44.2; V 11.4 and 17.2; Se 10.3 and 18.7; Ba 14.7 and 48.7.

Strain 4. Less the offset, the relaxed stress is -0.019 -0.043 -0.017 0.222 0.014 0.008 GPa, and the opposite strain's 0.005 0.046 0.016 -0.219 -0.012 -0.008. Half their difference is -0.012 -0.045 -0.017 0.220 0.013 0.008 GPa. From the first points, with the atoms clamped, it is -0.004 -0.032 -0.008 0.316 0.000 0.009 GPa. The atoms relaxed away from where the strain put them. Taking half the difference between the two signs, the root mean square and the largest shift of each element are, in mÅ: N 16.8 and 26.5; V 11.9 and 16.9; Se 11.2 and 29.2; Ba 9.0 and 21.1.

Strain 5. Less the offset, the relaxed stress is -0.036 -0.017 0.016 0.013 0.216 -0.022 GPa, and the opposite strain's 0.035 0.003 -0.019 -0.012 -0.213 0.022. Half their difference is -0.035 -0.010 0.017 0.013 0.214 -0.022 GPa. From the first points, with the atoms clamped, it is -0.018 0.007 -0.006 0.000 0.324 -0.003 GPa. The atoms relaxed away from where the strain put them. Taking half the difference between the two signs, the root mean square and the largest shift of each element are, in mÅ: N 15.5 and 24.2; V 8.9 and 10.7; Se 12.1 and 28.5; Ba 11.9 and 33.5.

Strain 6. Less the offset, the relaxed stress is -0.009 -0.023 0.015 0.009 -0.022 0.594 GPa, and the opposite strain's -0.056 -0.048 -0.023 -0.007 0.022 -0.604. Half their difference is 0.024 0.012 0.019 0.008 -0.022 0.599 GPa. From the first points, with the atoms clamped, it is 0.030 0.026 0.000 0.009 -0.003 0.731 GPa. The atoms relaxed away from where the strain put them. Taking half the difference between the two signs, the root mean square and the largest shift of each element are, in mÅ: N 29.9 and 51.0; V 17.6 and 19.6; Se 7.2 and 12.8; Ba 15.4 and 56.8.

### Checks

The energies give a second estimate of each strain's stiffness, ε·Cε/|ε|², which owes nothing to the stresses. It can be much noisier, since the number of plane waves changes in steps with the cell, and so is only a check against gross errors. The sag is the work done on a cell, by the trapezoid rule, less its rise in energy, as a mean over the two signs. It is near zero if the response is linear, and large if the atoms or electrons fell into another state.

| strain | stiffness from the stresses (GPa) | from the energies (GPa) | mean sag (meV/atom) | largest shift of an atom (mÅ) | largest stress that the fit misses (GPa) |
| --- | --- | --- | --- | --- | --- |
| 1 | 81.4 | 80.6 | 0.008 | 27.5 | 0.001 |
| 2 | 80.1 | 79.6 | 0.005 | 36.5 | 0.001 |
| 3 | 77.9 | 77.4 | 0.005 | 51.9 | 0.001 |
| 4 | 14.7 | 14.3 | 0.007 | 30.1 | 0.000 |
| 5 | 14.3 | 14.1 | 0.003 | 34.8 | 0.000 |
| 6 | 39.9 | 39.8 | 0.002 | 61.5 | 0.000 |

To test the k-mesh, strain 1's relaxed cells were calculated again on a 3×3×2 mesh, without relaxing further. Less the offset, the stress came out, in GPa, as:

```
strain 1          0.8046 0.3693 0.2291 -0.0110 -0.0307 0.0183
strain 1 reversed -0.8201 -0.3774 -0.2312 0.0046 0.0176 -0.0155
```

Divided by the strain's smallest component, 1%, the change in half their difference moves a constant by at most 0.19 GPa.

To test the strain's size, strain 6 was repeated at half of it.

For ε₆ = 0.75%, the points were:

```
point 1
DAV:  27    -0.994713712689E+03   -0.17493E-05   -0.27588E-06  3315   0.156E-02
   1 F= -.99471371E+03 E0= -.99471371E+03  d E =-.365477E-22  mag=     4.0001
  in kB      -1.50786    -1.48711    -1.44140    -3.66175    -0.04810     0.00191
  largest force 110.9 meV/Å
point 2
DAV:  10    -0.994715950345E+03    0.17256E-06   -0.10297E-05  4455   0.154E-02
   1 F= -.99471595E+03 E0= -.99471595E+03  d E =-.217264E-15  mag=     4.0000
  in kB      -1.51724    -1.44326    -1.53332    -3.01325    -0.03958     0.09203
  largest force 12.1 meV/Å
point 3
DAV:   8    -0.994716026508E+03   -0.47774E-06   -0.25988E-06  3300   0.121E-02
   1 F= -.99471603E+03 E0= -.99471603E+03  d E =-.125246E-12  mag=     4.0000
  in kB      -1.50337    -1.44336    -1.57275    -2.97537    -0.04599     0.10040
  largest force 11.4 meV/Å
point 4
DAV:   6    -0.994716037493E+03   -0.17456E-05   -0.93244E-06  4380   0.136E-02
   1 F= -.99471604E+03 E0= -.99471604E+03  d E =-.430279E-27  mag=     4.0000
  in kB      -1.50763    -1.45255    -1.58665    -2.95828    -0.04553     0.10410
  largest force 6.1 meV/Å
point 5
DAV:  14    -0.994716034645E+03   -0.34546E-07   -0.32302E-07  2370   0.582E-03
   1 F= -.99471603E+03 E0= -.99471603E+03  d E =-.449080E-16  mag=     4.0000
  in kB      -1.50249    -1.44563    -1.58843    -2.94770    -0.05357     0.11348
  largest force 3.9 meV/Å
point 6
DAV:  14    -0.994716042170E+03   -0.17902E-07   -0.21223E-07  2295   0.468E-03
   1 F= -.99471604E+03 E0= -.99471604E+03  d E =-.692075E-14  mag=     4.0000
  in kB      -1.50401    -1.44339    -1.57823    -2.96794    -0.05000     0.10865
  largest force 3.2 meV/Å
point 7
DAV:  14    -0.994716045243E+03   -0.86293E-08   -0.22008E-07  2280   0.457E-03
   1 F= -.99471605E+03 E0= -.99471605E+03  d E =-.648536E-13  mag=     4.0000
  in kB      -1.49601    -1.44615    -1.57329    -2.98528    -0.05067     0.10767
  largest force 5.0 meV/Å
point 8
DAV:  14    -0.994716048530E+03   -0.25124E-07   -0.18959E-07  2280   0.443E-03
   1 F= -.99471605E+03 E0= -.99471605E+03  d E =-.284175E-12  mag=     4.0000
  in kB      -1.50059    -1.44552    -1.57874    -2.96609    -0.05067     0.10899
  largest force 3.6 meV/Å
point 9
DAV:  14    -0.994716047526E+03   -0.27976E-07   -0.26938E-07  2280   0.544E-03
   1 F= -.99471605E+03 E0= -.99471605E+03  d E =-.706935E-12  mag=     4.0000
  in kB      -1.50183    -1.44700    -1.57443    -2.97275    -0.05076     0.10872
  largest force 3.5 meV/Å
point 10
DAV:  14    -0.994716047644E+03   -0.39254E-08   -0.42873E-08  2280   0.214E-03
   1 F= -.99471605E+03 E0= -.99471605E+03  d E =-.183413E-11  mag=     4.0000
  in kB      -1.50262    -1.44778    -1.57609    -2.97292    -0.05073     0.10871
  largest force 1.5 meV/Å
```

For ε₆ = −0.75%, the points were:

```
point 1
DAV:  27    -0.994714156074E+03   -0.22954E-05   -0.24869E-06  3315   0.149E-02
   1 F= -.99471416E+03 E0= -.99471416E+03  d E =-.436989E-12  mag=     4.0001
  in kB      -1.19517    -1.21470    -1.43936     3.64166     0.04016    -0.03045
  largest force 115.7 meV/Å
point 2
DAV:  14    -0.994716167721E+03   -0.18495E-07   -0.20007E-07  2640   0.403E-03
   1 F= -.99471617E+03 E0= -.99471617E+03  d E =-.744359E-14  mag=     4.0000
  in kB      -1.24297    -1.30886    -1.41952     3.01854     0.01995    -0.10464
  largest force 15.9 meV/Å
point 3
DAV:   8    -0.994716212458E+03   -0.28811E-06   -0.23593E-06  3255   0.124E-02
   1 F= -.99471621E+03 E0= -.99471621E+03  d E =-.309071E-12  mag=     4.0000
  in kB      -1.24941    -1.31816    -1.38195     2.98214     0.03168    -0.11665
  largest force 19.0 meV/Å
point 4
DAV:   6    -0.994716263085E+03   -0.22058E-05   -0.75001E-06  4170   0.143E-02
   1 F= -.99471626E+03 E0= -.99471626E+03  d E =-.265927E-12  mag=     4.0000
  in kB      -1.24956    -1.31510    -1.37285     2.99591     0.02416    -0.11754
  largest force 5.7 meV/Å
point 5
DAV:  14    -0.994716259024E+03   -0.30002E-07   -0.30602E-07  2325   0.582E-03
   1 F= -.99471626E+03 E0= -.99471626E+03  d E =-.979758E-12  mag=     4.0000
  in kB      -1.25165    -1.31430    -1.37795     2.99867     0.02642    -0.11899
  largest force 6.5 meV/Å
point 6
DAV:  14    -0.994716265039E+03   -0.31516E-07   -0.30003E-07  2280   0.589E-03
   1 F= -.99471627E+03 E0= -.99471627E+03  d E =-.264419E-11  mag=     4.0000
  in kB      -1.24980    -1.31411    -1.38106     3.00352     0.02584    -0.11527
  largest force 5.2 meV/Å
point 7
DAV:  14    -0.994716265681E+03   -0.36169E-07   -0.30125E-07  2280   0.583E-03
   1 F= -.99471627E+03 E0= -.99471627E+03  d E =-.675438E-11  mag=     4.0000
  in kB      -1.25412    -1.31309    -1.37939     3.01244     0.02935    -0.11450
  largest force 5.5 meV/Å
point 8
DAV:  14    -0.994716265358E+03   -0.24225E-07   -0.23381E-07  2280   0.541E-03
   1 F= -.99471627E+03 E0= -.99471627E+03  d E =-.986699E-11  mag=     4.0000
  in kB      -1.24521    -1.30676    -1.38371     3.01065     0.02622    -0.11209
  largest force 4.5 meV/Å
point 9
DAV:  14    -0.994716263977E+03   -0.23505E-07   -0.22787E-07  2280   0.542E-03
   1 F= -.99471626E+03 E0= -.99471626E+03  d E =-.126577E-10  mag=     4.0000
  in kB      -1.24472    -1.30467    -1.38944     3.00636     0.02459    -0.11368
  largest force 3.3 meV/Å
point 10
DAV:  14    -0.994716264051E+03   -0.16589E-08   -0.26543E-08  2280   0.177E-03
   1 F= -.99471626E+03 E0= -.99471626E+03  d E =-.249531E-13  mag=     4.0000
  in kB      -1.24572    -1.30555    -1.39107     3.00635     0.02486    -0.11347
  largest force 1.6 meV/Å
```

Less the offset, the relaxed stress is 0.001 -0.004 0.008 0.005 -0.011 0.297 GPa, and the opposite strain's -0.025 -0.019 -0.010 -0.002 0.011 -0.301. Half their difference is 0.013 0.007 0.009 0.004 -0.011 0.299 GPa. Doubled, that is 0.026 0.014 0.019 0.008 -0.022 0.598 GPa, against the whole strain's 0.024 0.012 0.019 0.008 -0.022 0.599. The difference has a part of 0.0011 GPa that is common to the three normal stresses, and at most 0.0015 GPa besides. The first is read as noise in the pressure, which any strain would have, and over a normal strain of 1% it is 0.11 GPa in a constant. The second holds noise as well as any curvature, and over the whole strain's smallest component, 1.5%, it is 0.10 GPa.

### The tensor

A least-squares fit of a tensor with the crystal's symmetry to all these stresses has 15 to spare. It leaves at most 0.07 GPa unexplained in a constant, and a standard deviation of 0.04 GPa. With the atoms relaxed it is, in GPa:

```
    81.4     37.3     22.9     -0.8     -2.4      1.6
    37.3     80.1     20.5     -3.0     -0.7      0.8
    22.9     20.5     77.9     -1.1      1.2      1.3
    -0.8     -3.0     -1.1     14.7      0.9      0.5
    -2.4     -0.7      1.2      0.9     14.3     -1.5
     1.6      0.8      1.3      0.5     -1.5     39.9
```

With the atoms clamped it is:

```
   105.2     49.1     24.0     -0.3     -1.2      2.0
    49.1    100.1     21.9     -2.1      0.5      1.8
    24.0     21.9     98.1     -0.5     -0.4      0.0
    -0.3     -2.1     -0.5     21.1      0.0      0.6
    -1.2      0.5     -0.4      0.0     21.6     -0.2
     2.0      1.8      0.0      0.6     -0.2     48.7
```

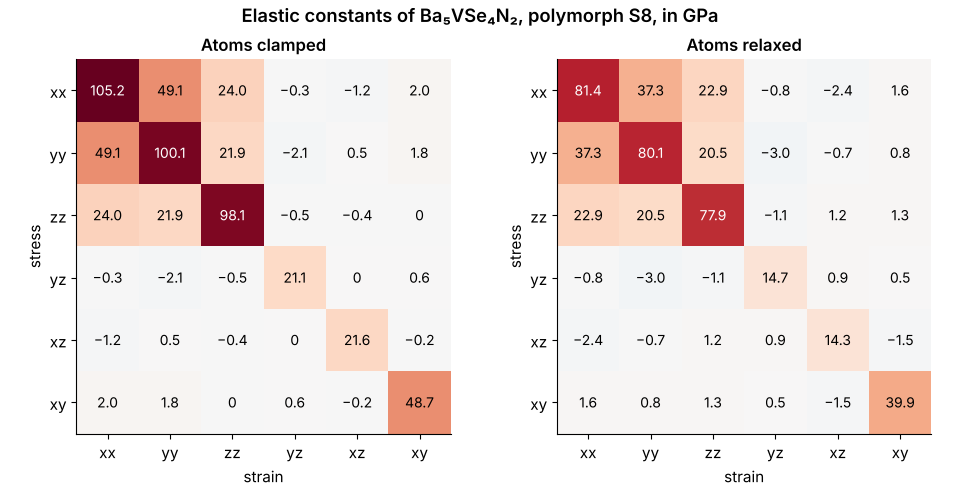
The elastic constants of polymorph S8 in GPa, with the atoms carried along by the strain (left) and after they relax (right). The atoms' own relaxation lowers the six diagonal constants by 18 to 34%.

The error bar of a constant is taken as the root of the summed squares of the fit's scatter, the change with the mesh and the change with the size of the strain, which is √(0.04² + 0.19² + 0.10²) = 0.22 GPa. A constant with an index of 1, 2 or 3 also has the noise in the pressure, which makes √(0.22² + 0.11²) = 0.24 GPa. It covers those alone, as far as the runs here test them. It leaves out the cutoff, the Fourier grids, the limit on forces, the stress left in the unstrained cell, the functional's error and the effect of temperature.

A crystal is mechanically stable if every strain costs energy, which needs all six eigenvalues to be positive in Kelvin's form, where each shear's row and column is multiplied by √2. They are 26.5, 30.4, 43.9, 61.6, 79.9 and 135.1 GPa. It is mechanically stable, since the tensor's least eigenvalue is 26.5 GPa, for a strain in the proportions ε₁ = 0.11, ε₂ = −0.09, ε₃ = −0.06, ε₄ = −0.78, ε₅ = 1, ε₆ = 0.07. This tests uniform strains only. The atoms relax within each strained cell's own size and symmetry, so an unstable vibration need not show.

### A polycrystal's moduli

The compliance is the tensor's inverse. In 1/TPa it is:

```
   16.35    -6.83    -3.07    -0.87     2.67    -0.31
   -6.83    16.33    -2.24     2.78    -0.36    -0.05
   -3.07    -2.24    14.37     0.58    -1.87    -0.37
   -0.87     2.78     0.58    68.92    -4.33    -1.10
    2.67    -0.36    -1.87    -4.33    71.11     2.63
   -0.31    -0.05    -0.37    -1.10     2.63    25.18
```

Voigt's bound gives every grain the same strain. With A = C₁₁ + C₂₂ + C₃₃ = 239.5, B = C₁₂ + C₁₃ + C₂₃ = 80.7 and D = C₄₄ + C₅₅ + C₆₆ = 68.9 GPa, the bulk modulus is (A + 2B)/9 = 44.5 GPa and the shear modulus (A − B + 3D)/15 = 24.4 GPa. Reuss's bound gives every grain the same stress. The same sums of the compliance are A′ = 47.04, B′ = -12.13 and D′ = 165.22 per TPa, so the bulk modulus is 1/(A′ + 2B′) = 43.9 GPa and the shear modulus 15/(4A′ − 4B′ + 3D′) = 20.5 GPa.

Hill's means of the two bounds are K = 44.2 GPa and G = 22.4 GPa. Young's modulus is then 9KG/(3K + G) = 57.5 GPa, and Poisson's ratio (3K − 2G)/(6K + 2G) = 0.283. The universal index of anisotropy comes from the ratios of the bounds, as 5 × 24.365/20.482 + 44.546/43.897 − 6 = 0.96, where an isotropic solid has 0.

Pugh's ratio K/G is 1.97. The larger it is, the more easily the crystal shears for its resistance to compression.

### How it depends on direction

Written with four indices, C_ijkl is the entry of Voigt's matrix, and S_ijkl is that of the compliance above, halved for each of its two pairs of indices that is a shear. Along a unit vector n, Young's modulus is 1/(S_ijkl n_i n_j n_k n_l), and the linear compressibility, by which a pressure shortens that direction, is S_ijkk n_i n_j. The shear modulus and Poisson's ratio also depend on a second direction at right angles, so the table has their ranges. The squares of the three sound speeds are the eigenvalues of C_ijkl n_j n_l over the density. The directions are those of the conventional cell.

| direction | Young's modulus (GPa) | linear compressibility (1/TPa) | shear modulus (GPa) | Poisson's ratio | sound speeds (km/s) |
| --- | --- | --- | --- | --- | --- |
| [1 0 0] | 61.3 | 7.26 | 14.5 to 39.8 | 0.14 to 0.42 | 1.71, 2.83, 4.01 |
| [0 1 0] | 61.1 | 6.45 | 14.0 to 40.0 | 0.18 to 0.42 | 1.68, 2.83, 4.04 |
| [0 0 1] | 56.3 | 8.13 | 14.6 to 20.3 | 0.15 to 0.40 | 1.75, 2.17, 3.85 |
| [1 1 0] | 92.0 | 6.49 | 15.2 to 21.6 | 0.11 to 0.29 | 1.75, 2.09, 4.51 |
| [1 −1 0] | 89.1 | 7.22 | 13.3 to 22.0 | 0.12 to 0.24 | 1.64, 2.10, 4.40 |
| [1 0 1] | 49.6 | 9.39 | 15.7 to 18.6 | 0.15 to 0.39 | 1.79, 2.07, 3.75 |
| [1 0 −1] | 46.5 | 6.97 | 19.0 to 30.3 | 0.18 to 0.49 | 2.13, 2.52, 3.75 |
| [0 1 1] | 56.0 | 8.39 | 15.7 to 18.4 | 0.12 to 0.41 | 1.79, 2.11, 3.85 |
| [0 1 −1] | 44.8 | 7.35 | 18.4 to 29.1 | 0.15 to 0.52 | 2.06, 2.47, 3.74 |
| [1 1 1] | 55.3 | 9.42 | 13.6 to 20.0 | 0.11 to 0.37 | 1.66, 2.13, 3.80 |
| [1 1 −1] | 49.4 | 6.59 | 18.5 to 31.2 | 0.12 to 0.56 | 1.98, 2.48, 3.97 |
| [1 −1 1] | 40.8 | 8.33 | 18.3 to 29.6 | 0.14 to 0.52 | 2.07, 2.49, 3.59 |
| [1 −1 −1] | 45.6 | 7.29 | 18.7 to 30.1 | 0.12 to 0.55 | 2.10, 2.51, 3.72 |

Over all directions, given as Cartesian unit vectors, Young's modulus runs from 38.3 GPa along (-0.19, 0.70, 0.69) to 92.9 GPa along (0.71, 0.70, -0.05), and the linear compressibility runs from 6.10 per TPa along (0.77, 0.56, -0.29) to 9.70 per TPa along (0.01, 0.45, 0.89). The shear modulus runs from 13.3 to 40.0 GPa, and Poisson's ratio from 0.06 to 0.61.

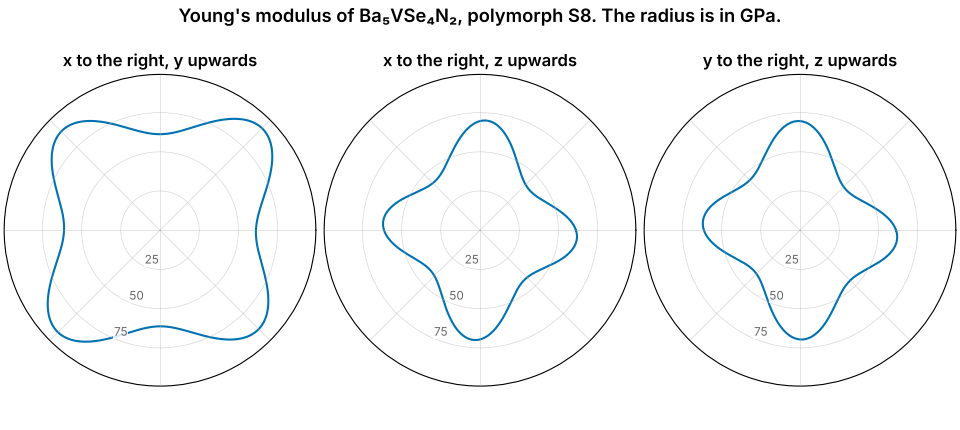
Young's modulus of polymorph S8 along each direction in the three Cartesian planes. An isotropic solid would give three equal circles. Over all directions, in these planes or not, it runs from 38.3 to 92.9 GPa.

### Sound and the Debye temperature

With the standard atomic masses, the cell's 4325.90 u in 1437.50 Å³ make a density ρ of 4.997 g/cm³. In a polycrystal the longitudinal speed is √((K + 4G/3)/ρ) = 3.851 km/s and the transverse √(G/ρ) = 2.118 km/s. With these as v_l and v_t, Debye's mean speed is v = [(2/v_t³ + 1/v_l³)/3]^(−1/3) = 2.361 km/s. Averaging the single crystal's own 1/v³ over directions gives 2.318 km/s instead. With 48 atoms in the cell, Debye's wave number is k_D = (6π² N/V)^(1/3) = 1.2551 per Å, and the Debye temperature is ħ k_D v/k_B = 226 K. It governs the lattice's heat capacity at low temperatures, and ignores the optical branches.

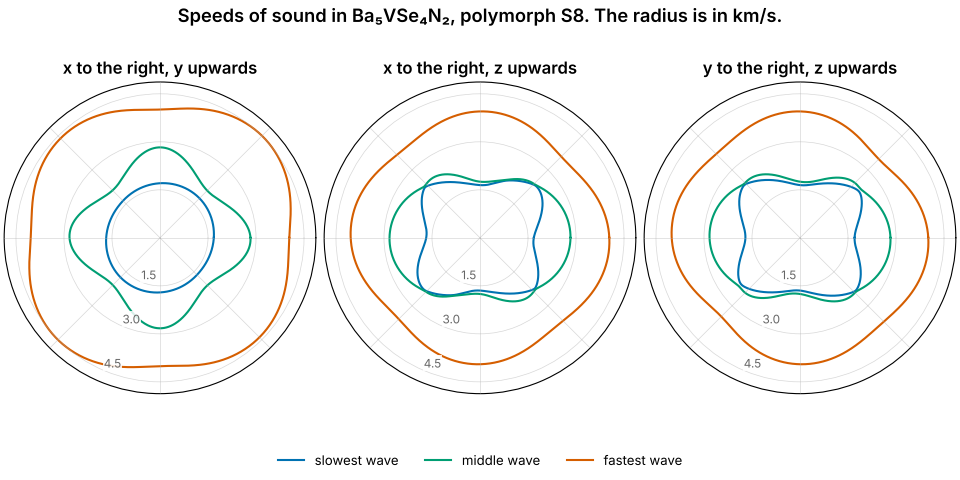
The phase speeds of the three sound waves of polymorph S8 along each direction in the three Cartesian planes. In these planes the slowest falls to 1.63 km/s, and the fastest reaches 4.51 km/s.

For error bars, the working above was repeated on 1,000 tensors. In each, every independent constant was shifted by a Gaussian draw with a standard deviation of 0.22 GPa. The noise in the pressure, 0.11 GPa, was drawn once for all the constants whose indices are both at most 3, and separately for each that has one such index. Half the range that holds the middle 68% of the results gives K = 44.2 ± 0.1 GPa, G = 22.4 ± 0.1 GPa, a Young's modulus of 57.5 ± 0.2 GPa, a Poisson's ratio of 0.283 ± 0.001, a longitudinal speed of 3.85 ± 0.01 km/s, a transverse speed of 2.118 ± 0.005 km/s and a Debye temperature of 226.4 ± 0.5 K. These leave out the uncertainty of Hill's mean itself, which the bounds put within ±0.3 GPa for K and ±1.9 GPa for G.

### Films

A film that is held to a substrate has an equal strain e in its plane and no stress on its faces. Its energy per volume is M e², where M is the plane's biaxial modulus, and its strain along the normal is proportional to e. The tensor gives these for the low-index planes:

| plane | biaxial modulus (GPa) | normal strain over e | energy at a misfit of 2% (meV/atom) |
| --- | --- | --- | --- |
| (1 0 0) | 76.6 | -0.86 | 5.7 |
| (0 1 0) | 70.7 | -0.88 | 5.3 |
| (0 0 1) | 105.2 | -0.56 | 7.9 |
| (1 1 0) | 89.6 | -0.64 | 6.7 |
| (1 0 1) | 68.8 | -1.07 | 5.1 |
| (1 0 −1) | 75.1 | -0.80 | 5.6 |
| (1 −1 0) | 104.5 | -0.41 | 7.8 |
| (0 1 1) | 65.6 | -1.03 | 4.9 |
| (0 1 −1) | 73.6 | -0.81 | 5.5 |
| (1 1 1) | 82.0 | -0.82 | 6.1 |
| (1 1 −1) | 98.6 | -0.41 | 7.4 |
| (1 −1 1) | 87.7 | -0.74 | 6.6 |
| (1 −1 −1) | 89.7 | -0.65 | 6.7 |

### How far to trust it

These are the constants of a perfect crystal at 0 K without vibrations. Warming usually softens a crystal, and pores soften a polycrystal much more. No error bar here covers the functional's own error. The cell has no centre of inversion, so a strain may polarise it. These constants are at zero electric field, and the sound speeds leave out the stiffening that such a polarisation would bring.

## Compression and biaxial strain of Ba5VSe4N2, polymorph S8

The elastic constants hold for small strains. These calculations go further, to see how the crystal stiffens under pressure, which of its bonds give way, and what it would cost to hold it to a substrate. They also follow its gap.

The runs' final points are from VASP's build patched-r9.

### The set-up

The settings and the unstrained structure are those of the elastic constants: VASP with plane waves up to 600 eV and r²SCAN+rVV10 with a Hubbard U of 1.8 eV on V's d shell (fitted to HSE06's moment in polymorph S1), in a cell of 48 atoms with a 2×2×1 k-mesh. There is no spin–orbit coupling. The spins are in the lowest collinear order that was found for this structure. Normal stresses first have the finite basis's offset taken off, which the strained cells put at 0.149 GPa, with tension positive, times the unstrained volume over the cell's own. The unstrained cell keeps a stress of -0.005 -0.005 -0.002 0.000 0.001 0.001 GPa, with tension positive and in the order xx, yy, zz, yz, xz, xy. All pressures, stresses and energies here are counted from the unstrained cell's. A gap is the least over the k-mesh and the two k-points at which an earlier k-mesh had its band edges, so an edge that moved elsewhere, or to another k-point that was equivalent before the strain, would be missed. That earlier run had no U, so the true gap may be smaller even at rest. The k-points are in the calculated cell's reciprocal vectors. A relaxation starts from a guess in the open learned potential PET-OMat, as far as that stays near the start, and DFT takes it to forces under 10 meV/Å, or 20 after eight points. One that doesn't get there may end by repeating its best geometry. For each point the listings have VASP's last cycle, its energy in eV and its stress, and then the largest force. The stress is in kbar, in the order xx, yy, zz, xy, yz, zx, and is positive in compression, so a tenth of the mean of the first three is a pressure in GPa. The unstrained cell's last point was:

```
DAV:  14    -0.994726157950E+03   -0.39036E-08   -0.41446E-08  2280   0.214E-03
   1 F= -.99472616E+03 E0= -.99472616E+03  d E =-.102423E-14  mag=     4.0000
  in kB      -1.44066    -1.44498    -1.47517    -0.01144    -0.00400    -0.01470
```

The levels, in eV, are:

```
on the mesh  k = 0.0000 0.5000 0.0000  spin 1  highest filled 4.6896  lowest empty 5.6987
on the mesh  k = 0.0000 0.0000 0.0000  spin 1  highest filled 4.6750  lowest empty 5.1616
at an edge   k = 0.0000 0.0000 0.5000  spin 1  highest filled 4.6883  lowest empty 5.1606
at an edge   k = 0.0000 0.0000 0.0000  spin 1  highest filled 4.6750  lowest empty 5.1615
at an edge   k = 0.0000 0.0000 0.5000  spin 2  highest filled 3.1980  lowest empty 5.1696
at an edge   k = 0.0000 0.0000 0.0000  spin 2  highest filled 3.2041  lowest empty 5.1721
```

The gap is 5.1606 − 4.6896 = 0.4710 eV.

### Under pressure

At each pressure the cell and the atoms relax to the least enthalpy, E + PV. The cell keeps its atoms and whatever symmetry it has, so a transition that needs a larger or less symmetric one would not show. Space groups are those found within 0.01 Å.

At a target of 0.50 GPa the points were:

```
point 1
DAV:  28    -0.994702367282E+03   -0.20354E-05   -0.10310E-05  3312   0.206E-02
   1 F= -.99470237E+03 E0= -.99470237E+03  d E =-.145979E-20  mag=     4.0000
  in kB       3.45203     3.50174     3.54238    -0.02778    -0.01437    -0.01224
  largest force 24.9 meV/Å
point 2
DAV:   8    -0.994702228041E+03   -0.23514E-05   -0.82331E-06  3456   0.215E-02
   1 F= -.99470223E+03 E0= -.99470223E+03  d E =-.669050E-13  mag=     4.0000
  in kB       3.49863     3.51245     3.48049    -0.02259    -0.00404    -0.02416
  largest force 24.6 meV/Å
point 3
DAV:   9    -0.994701701741E+03   -0.15204E-05   -0.30609E-06  3072   0.184E-02
   1 F= -.99470170E+03 E0= -.99470170E+03  d E =-.118865E-26  mag=     4.0000
  in kB       3.54395     3.53184     3.49347    -0.01264    -0.01131    -0.00722
  largest force 8.4 meV/Å
```

The last point's cell, positions and forces are:

```
  volume of cell :     1421.55
      direct lattice vectors                 reciprocal lattice vectors
    -0.000915223  9.216648822 -0.028022705    -0.000080284  0.108581088  0.026900701
     9.244287557  0.002792743  0.016316530     0.108127079  0.000093087  0.027084874
     4.177086429  4.137947963-16.689808068     0.000105844 -0.000182220 -0.059935494

 POSITION                                       TOTAL-FORCE (eV/Angst)
 -----------------------------------------------------------------------------------
      6.27596      7.21375    -12.02864        -0.000687      0.002750     -0.001294
      6.61420      9.75185    -13.68435        -0.000116      0.000552      0.000679
      8.94114      7.79889    -13.40254         0.004399      0.004041      0.002028
     11.69047      7.09797    -12.19602        -0.001512      0.001305     -0.001336
     11.36583      9.67823    -13.59697        -0.000491     -0.002350      0.000467
     11.06191      3.20637    -12.17363        -0.000226      0.001088     -0.001310
      4.36555     11.89483    -13.76296        -0.001265      0.000062     -0.001525
      7.40513      3.42005    -13.34017         0.000230     -0.000317     -0.002168
      7.12171      7.88489    -13.39411        -0.002046      0.000088      0.003027
     10.85505      7.95296    -13.47804        -0.001209      0.000108     -0.000608
     11.81601     11.61481    -13.55955         0.004601      0.004684      0.001994
      6.22915     11.51387    -13.99746         0.002548      0.001141     -0.007974
      9.00653      5.18119     -2.52483         0.000075      0.000171      0.001374
      2.08274      2.86959     -5.85975        -0.000039     -0.000395     -0.000392
     10.99005      6.93158    -15.88492         0.000393      0.000524      0.003676
      4.41519      9.79819     -9.02819         0.000094     -0.000802     -0.000709
      9.02941      9.77134     -2.63253         0.000015     -0.000843      0.000854
      6.71561      2.85612     -5.81937        -0.000235     -0.000766     -0.000185
      6.18438      6.99896    -15.72083        -0.000197      0.000303      0.001109
      4.44099      5.12149     -9.17082        -0.000551      0.000239     -0.000755
      4.37505      9.80454     -2.50581        -0.000462     -0.000774      0.001425
      6.70577      7.47093     -5.89769        -0.000254     -0.000100     -0.000204
      6.34831     11.63165    -16.47315        -0.000264      0.000206      0.002338
      9.00575      5.11718     -9.10737         0.000574      0.000228     -0.000984
      4.41324      5.14004     -2.58814        -0.000963     -0.000467      0.001862
      2.09193      7.45671     -6.07155        -0.000398     -0.000861     -0.000784
     10.82446     11.75148    -16.03039         0.000077      0.000962      0.001409
      9.01891      9.80359     -9.18925         0.000405     -0.000852     -0.001110
      4.38254      9.77268     -5.82555         0.000202     -0.000268     -0.000182
      2.10516      7.45822     -2.83078        -0.000933     -0.000549     -0.000209
      8.46466      4.69552    -15.79574        -0.001074     -0.001699     -0.001452
      9.24719      5.22628    -12.25803         0.001099     -0.000002     -0.000658
     11.37382      2.88497     -9.37621         0.000053     -0.000441      0.001311
      4.39284      5.16414     -5.90340        -0.000093     -0.000581      0.000093
      6.68699      7.48582     -2.60254        -0.000305     -0.000863      0.000058
      8.64774      9.33318    -15.95645        -0.000699     -0.000492      0.000727
      8.94829     10.47218    -12.31923        -0.000516     -0.000071     -0.001075
      6.70016      2.85241     -8.97819        -0.000145     -0.000852     -0.000181
      9.02713      5.17025     -5.84671         0.000036     -0.000709     -0.000093
      6.71807      2.85692     -2.50238        -0.000311     -0.000265     -0.000621
      3.99320      9.40871    -15.89910         0.000278      0.000072     -0.000101
      4.37759      9.29635    -12.11321         0.001413      0.001038     -0.000253
      6.73850      7.44386     -9.35718         0.000050     -0.000984      0.001139
      9.03976      9.76535     -5.92699        -0.000004     -0.000733      0.000274
      2.07925      2.88069     -2.52777        -0.000184     -0.000102     -0.000244
     13.24865      4.56348    -16.06577        -0.000914     -0.000371     -0.000355
      4.49600      5.23223    -12.38766        -0.000390     -0.001257      0.000088
     11.33116      7.44012     -9.42428        -0.000061     -0.000796      0.000832
 -----------------------------------------------------------------------------------
    total drift:                                0.004463      0.009023      0.002651
```

The levels, in eV, are:

```
on the mesh  k = 0.0000 0.5000 0.0000  spin 1  highest filled 4.7693  lowest empty 5.7716
on the mesh  k = 0.0000 0.0000 0.0000  spin 1  highest filled 4.7539  lowest empty 5.2229
at an edge   k = 0.0000 0.0000 0.5000  spin 1  highest filled 4.7680  lowest empty 5.2224
at an edge   k = 0.0000 0.0000 0.0000  spin 1  highest filled 4.7539  lowest empty 5.2229
at an edge   k = 0.0000 0.0000 0.5000  spin 2  highest filled 3.2586  lowest empty 5.2307
at an edge   k = 0.0000 0.0000 0.0000  spin 2  highest filled 3.2651  lowest empty 5.2336
```

The gap is 5.2224 − 4.7693 = 0.4531 eV.

At a target of 1.50 GPa the points were:

```
point 1
DAV:  29    -0.994521665664E+03   -0.35123E-06   -0.47298E-06  3072   0.209E-02
   1 F= -.99452167E+03 E0= -.99452167E+03  d E =-.919044E-14  mag=     4.0001
  in kB      13.39461    13.51297    13.70944     0.00997     0.00927    -0.01183
  largest force 71.5 meV/Å
point 2
DAV:  10    -0.994525096359E+03   -0.17026E-05   -0.19795E-05  4384   0.262E-02
   1 F= -.99452510E+03 E0= -.99452510E+03  d E =-.428260E-22  mag=     4.0000
  in kB      13.42469    13.44097    13.35076    -0.01914     0.00978    -0.06860
  largest force 72.7 meV/Å
point 3
DAV:  10    -0.994522635056E+03   -0.15218E-05   -0.43406E-06  3216   0.181E-02
   1 F= -.99452264E+03 E0= -.99452264E+03  d E =-.158418E-15  mag=     4.0000
  in kB      13.51536    13.50946    13.41102    -0.00577     0.00836    -0.02660
  largest force 12.4 meV/Å
point 4
DAV:   9    -0.994520863439E+03   -0.14358E-05   -0.78324E-06  3328   0.236E-02
   1 F= -.99452086E+03 E0= -.99452086E+03  d E =-.124680E-12  mag=     4.0000
  in kB      13.56109    13.58190    13.50490     0.00784     0.02247    -0.02049
  largest force 37.9 meV/Å
point 5
DAV:   8    -0.994522079824E+03    0.97524E-06   -0.69418E-06  3480   0.219E-02
   1 F= -.99452208E+03 E0= -.99452208E+03  d E =-.315134E-11  mag=     4.0000
  in kB      13.53723    13.52103    13.45935     0.00117    -0.00746    -0.01533
  largest force 10.3 meV/Å
point 6
DAV:   7    -0.994521515994E+03   -0.12836E-05   -0.30890E-06  3136   0.180E-02
   1 F= -.99452152E+03 E0= -.99452152E+03  d E =-.575208E-17  mag=     4.0000
  in kB      13.52542    13.52222    13.47752    -0.00281    -0.00473    -0.01663
  largest force 7.4 meV/Å
```

The last point's cell, positions and forces are:

```
  volume of cell :     1392.41
      direct lattice vectors                 reciprocal lattice vectors
     0.001167798  9.155431217 -0.038263724    -0.000101737  0.109338652  0.027242301
     9.188714944  0.004839234  0.014892991     0.108784816  0.000100297  0.027318317
     4.155245163  4.130338271-16.561848859     0.000098058 -0.000252521 -0.060418106

 POSITION                                       TOTAL-FORCE (eV/Angst)
 -----------------------------------------------------------------------------------
      6.24180      7.16512    -11.93927         0.003665     -0.002632      0.000918
      6.57363      9.69807    -13.59595         0.003246     -0.004025      0.000650
      8.88963      7.73266    -13.32904        -0.000972     -0.003597     -0.001163
     11.62911      7.05334    -12.11797         0.002685     -0.004006     -0.001897
     11.28221      9.62675    -13.51714         0.001652     -0.003405      0.000381
     10.98812      3.20087    -12.06593         0.001486     -0.003554      0.001302
      4.33614     11.82491    -13.67415        -0.002030     -0.003160      0.001800
      7.33993      3.42149    -13.18590        -0.001983      0.000123      0.006093
      7.07349      7.83037    -13.31237        -0.004375      0.005928     -0.000716
     10.79416      7.89701    -13.40449        -0.003557      0.005041      0.000445
     11.73000     11.55669    -13.47128        -0.001763      0.005743     -0.000719
      6.19116     11.45762    -13.89805        -0.002244      0.003491      0.001185
      8.95864      5.16660     -2.50554        -0.000728      0.000319     -0.000805
      2.07185      2.85782     -5.81650        -0.000224      0.000333     -0.000070
     10.94662      6.91430    -15.79888        -0.000610      0.000664     -0.001631
      4.39214      9.73924     -8.96013         0.000702      0.000256     -0.000402
      8.98245      9.71346     -2.62351        -0.000826      0.000859      0.000069
      6.67985      2.84505     -5.79112        -0.000217      0.000439     -0.001721
      6.14334      6.98017    -15.63051        -0.000154      0.000601      0.000270
      4.41590      5.09404     -9.10099         0.000400     -0.000196      0.000373
      4.35567      9.75536     -2.48046        -0.000457      0.001055     -0.000671
      6.66668      7.43157     -5.86101        -0.000265      0.000276      0.000098
      6.34187     11.59695    -16.35674        -0.000206      0.000065     -0.001400
      8.95406      5.09269     -9.01875         0.000145     -0.000249     -0.000620
      4.39166      5.11515     -2.57458        -0.000513      0.000374     -0.000482
      2.08638      7.41541     -6.04382        -0.000208      0.000486     -0.000399
     10.75562     11.71131    -15.92276        -0.001266     -0.000704      0.000035
      8.97194      9.73554     -9.12318         0.000169      0.000097      0.000359
      4.36166      9.71954     -5.78020         0.000474      0.000019     -0.000038
      2.10224      7.42149     -2.82520         0.000899     -0.000345      0.000066
      8.43268      4.72450    -15.65526         0.001813      0.001368     -0.002085
      9.17994      5.20592    -12.14307        -0.000369     -0.000269      0.001094
     11.30606      2.87150     -9.28939        -0.000748     -0.000150     -0.000207
      4.37132      5.13555     -5.86283         0.000412     -0.000321     -0.000039
      6.64820      7.45034     -2.58992         0.000763     -0.000108     -0.000545
      8.61212      9.30127    -15.84397         0.001101      0.000694      0.000165
      8.89025     10.40232    -12.22321         0.000325     -0.000501      0.000535
      6.66373      2.83968     -8.94356        -0.001540      0.001625     -0.003312
      8.97545      5.14646     -5.79742         0.000158     -0.000371     -0.000056
      6.68592      2.84966     -2.49727         0.000934     -0.000334      0.000653
      3.98415      9.38246    -15.78787         0.000290     -0.000095      0.000994
      4.34494      9.24342    -12.02909        -0.000678     -0.000738     -0.000411
      6.69836      7.40250     -9.27705         0.000114      0.000676      0.000472
      8.98924      9.70947     -5.89059         0.000119     -0.000068     -0.000593
      2.06846      2.87197     -2.50190         0.001191     -0.000492     -0.000239
     13.17787      4.56206    -15.93865         0.000566      0.001504     -0.000218
      4.47633      5.19031    -12.29393         0.003006     -0.002969      0.001568
     11.26849      7.39696     -9.35969        -0.000381      0.000250      0.000918
 -----------------------------------------------------------------------------------
    total drift:                               -0.006431      0.009102      0.000172
```

The levels, in eV, are:

```
on the mesh  k = 0.0000 0.5000 0.0000  spin 1  highest filled 4.9202  lowest empty 5.9076
on the mesh  k = 0.0000 0.0000 0.0000  spin 1  highest filled 4.9037  lowest empty 5.3376
at an edge   k = 0.0000 0.0000 0.5000  spin 1  highest filled 4.9190  lowest empty 5.3383
at an edge   k = 0.0000 0.0000 0.0000  spin 1  highest filled 4.9036  lowest empty 5.3376
at an edge   k = 0.0000 0.0000 0.5000  spin 2  highest filled 3.3734  lowest empty 5.3449
at an edge   k = 0.0000 0.0000 0.0000  spin 2  highest filled 3.3809  lowest empty 5.3485
```

The gap is 5.3376 − 4.9202 = 0.4174 eV.

At a target of 2.00 GPa the points were:

```
point 1
DAV:  28    -0.994373970689E+03   -0.14521E-05   -0.58903E-06  3120   0.192E-02
   1 F= -.99437397E+03 E0= -.99437397E+03  d E =-.180760E-17  mag=     4.0000
  in kB      18.37565    18.51457    18.77203     0.04282     0.04364    -0.02118
  largest force 94.6 meV/Å
point 2
DAV:  11    -0.994380288008E+03   -0.17652E-05   -0.10729E-05  3528   0.205E-02
   1 F= -.99438029E+03 E0= -.99438029E+03  d E =-.125098E-15  mag=     4.0000
  in kB      18.41108    18.43841    18.29914    -0.01942     0.01076    -0.08316
  largest force 92.2 meV/Å
point 3
DAV:  10    -0.994376471782E+03   -0.18320E-05   -0.54266E-06  3288   0.184E-02
   1 F= -.99437647E+03 E0= -.99437647E+03  d E =-.293061E-21  mag=     4.0000
  in kB      18.51082    18.50631    18.35608    -0.00964     0.01890    -0.03824
  largest force 16.2 meV/Å
point 4
DAV:  10    -0.994373387118E+03   -0.16266E-05   -0.69194E-06  3264   0.209E-02
   1 F= -.99437339E+03 E0= -.99437339E+03  d E =-.170553E-17  mag=     4.0000
  in kB      18.54476    18.55133    18.47070     0.00639     0.01726    -0.01796
  largest force 24.0 meV/Å
point 5
DAV:   8    -0.994375547705E+03    0.86089E-06   -0.12425E-05  3536   0.239E-02
   1 F= -.99437555E+03 E0= -.99437555E+03  d E =-.160421E-15  mag=     4.0000
  in kB      18.52982    18.51952    18.41720     0.00017    -0.00197    -0.02202
  largest force 14.6 meV/Å
point 6
DAV:   7    -0.994374624826E+03   -0.12358E-05   -0.30484E-06  3216   0.176E-02
   1 F= -.99437462E+03 E0= -.99437462E+03  d E =-.354012E-14  mag=     4.0000
  in kB      18.51008    18.51172    18.44973     0.00227    -0.00813    -0.01797
  largest force 13.8 meV/Å
point 7
DAV:   7    -0.994373783484E+03   -0.13843E-05   -0.28361E-06  3136   0.159E-02
   1 F= -.99437378E+03 E0= -.99437378E+03  d E =-.629216E-13  mag=     4.0000
  in kB      18.50079    18.49608    18.48592    -0.00224    -0.01244    -0.01010
  largest force 9.7 meV/Å
```

The last point's cell, positions and forces are:

```
  volume of cell :     1378.86
      direct lattice vectors                 reciprocal lattice vectors
     0.002125165  9.126686255 -0.043016549    -0.000111876  0.109697983  0.027404206
     9.162463104  0.005779003  0.014272165     0.109098168  0.000103874  0.027428352
     4.144823919  4.126663001-16.501952117     0.000094648 -0.000285866 -0.060646605

 POSITION                                       TOTAL-FORCE (eV/Angst)
 -----------------------------------------------------------------------------------
      6.22738      7.14245    -11.89614         0.000439     -0.004439      0.003430
      6.55439      9.67277    -13.55399         0.000620      0.001619     -0.001734
      8.86486      7.70011    -13.29702        -0.004539     -0.004007     -0.000835
     11.59991      7.03087    -12.08367         0.002195     -0.003322     -0.001739
     11.24226      9.60200    -13.47951         0.002553      0.004231      0.000528
     10.95260      3.19717    -12.01392         0.001614     -0.003387     -0.000256
      4.32158     11.79080    -13.63173        -0.003226     -0.002093      0.001835
      7.30598      3.42120    -13.10777        -0.002943      0.001798      0.009076
      7.05033      7.80502    -13.27383         0.004465      0.002825     -0.000270
     10.76493      7.87036    -13.37144         0.003907     -0.000388      0.006336
     11.68853     11.52959    -13.42899         0.000875     -0.004327     -0.002483
      6.17270     11.43125    -13.85036        -0.002554     -0.005639      0.006821
      8.93629      5.15988     -2.49628        -0.000834      0.000591     -0.001176
      2.06681      2.85236     -5.79555        -0.000246      0.000200     -0.000112
     10.92588      6.90711    -15.76041        -0.001343     -0.000032     -0.005545
      4.38190      9.71214     -8.92842         0.000234      0.001498     -0.000849
      8.96029      9.68593     -2.61918        -0.001110      0.000727      0.000503
      6.66348      2.84000     -5.78036        -0.000661      0.000635     -0.005574
      6.12218      6.97084    -15.58632        -0.001155     -0.000276     -0.002201
      4.40436      5.08187     -9.06849        -0.000280      0.000024      0.000700
      4.34683      9.73256     -2.46824        -0.000323      0.000899     -0.001248
      6.64838      7.41311     -5.84320        -0.000529      0.000267      0.000745
      6.33857     11.58159    -16.30131         0.000543      0.001155     -0.001886
      8.93044      5.08202     -8.97661        -0.000472     -0.000023     -0.000760
      4.38143      5.10295     -2.56895        -0.000466      0.001077     -0.000136
      2.08420      7.39607     -6.03103        -0.000376      0.000956     -0.000323
     10.72146     11.69217    -15.87148        -0.001972     -0.000572      0.000463
      8.95037      9.70401     -9.09209        -0.000595      0.000979      0.000547
      4.35224      9.69459     -5.75911         0.000396      0.000601     -0.000412
      2.10157      7.40389     -2.82248         0.001123     -0.000037      0.000658
      8.41748      4.73902    -15.58908         0.002170      0.004024     -0.001780
      9.14853      5.19665    -12.08863        -0.000910      0.001336      0.001245
     11.27426      2.86555     -9.24858        -0.000885      0.000342     -0.000603
      4.36159      5.12184     -5.84448         0.000496     -0.000129     -0.000108
      6.63014      7.43317     -2.58393        -0.000147      0.000423     -0.000620
      8.59381      9.28533    -15.79180         0.002300      0.000637     -0.000040
      8.86244     10.36916    -12.17826         0.000430     -0.002401      0.001521
      6.64656      2.83504     -8.93185         0.001176     -0.000186     -0.000455
      8.95149      5.13530     -5.77375        -0.000537     -0.000113     -0.000612
      6.67138      2.84606     -2.49698         0.000634      0.000224     -0.000196
      3.97889      9.37031    -15.73534         0.001020      0.000235      0.001825
      4.32885      9.21833    -11.98982        -0.001611     -0.002477     -0.001183
      6.68005      7.38396     -9.23901        -0.000231      0.000842     -0.000984
      8.96564      9.68312     -5.87373        -0.000452      0.000765     -0.001297
      2.06355      2.86729     -2.49052         0.000166      0.000064     -0.000364
     13.14295      4.56087    -15.87884         0.001338      0.001631      0.000644
      4.46928      5.17010    -12.24965         0.000065      0.002600     -0.000403
     11.23932      7.37710     -9.33011        -0.000362      0.000643     -0.000688
 -----------------------------------------------------------------------------------
    total drift:                                0.001469     -0.000454      0.002911
```

The levels, in eV, are:

```
on the mesh  k = 0.0000 0.5000 0.0000  spin 1  highest filled 4.9926  lowest empty 5.9726
on the mesh  k = 0.0000 0.0000 0.0000  spin 1  highest filled 4.9756  lowest empty 5.3926
at an edge   k = 0.0000 0.0000 0.5000  spin 1  highest filled 4.9916  lowest empty 5.3940
at an edge   k = 0.0000 0.0000 0.0000  spin 1  highest filled 4.9755  lowest empty 5.3927
at an edge   k = 0.0000 0.0000 0.5000  spin 2  highest filled 3.4285  lowest empty 5.3998
at an edge   k = 0.0000 0.0000 0.0000  spin 2  highest filled 3.4366  lowest empty 5.4037
```

The gap is 5.3926 − 4.9926 = 0.4000 eV.

Together, the points are:

| pressure (GPa) | volume (Å³/atom) | energy (meV/atom) | a, b, c (Å) | space group | gap (eV) | cell's moment (μB) | largest atom's moment (μB) | Ba–N (Å) | Ba–Se (Å) | V–N (Å) | V–Se (Å) |
| --- | --- | --- | --- | --- | --- | --- | --- | --- | --- | --- | --- |
| 0.000 | 29.948 | 0.00 | 9.2497, 9.2737, 17.7653 | P1 | 0.471 | 4.00 | 0.83 | 2.9162 | 3.2890 | 1.8399 | 2.6171 |
| 0.499 | 29.616 | 0.51 | 9.2167, 9.2443, 17.6952 | P1 | 0.453 | 4.00 | 0.83 | 2.9084 | 3.2764 | 1.8376 | 2.6064 |
| 1.501 | 29.008 | 4.26 | 9.1555, 9.1887, 17.5676 | P1 | 0.417 | 4.00 | 0.83 | 2.8933 | 3.2533 | 1.8334 | 2.5852 |
| 2.001 | 28.726 | 7.34 | 9.1268, 9.1625, 17.5078 | P1 | 0.400 | 4.00 | 0.83 | 2.8866 | 3.2425 | 1.8314 | 2.5754 |

By 2.00 GPa the crystal's lengths have changed by -1.38% on average, and its mean bond lengths by -1.02% for Ba–N, -1.41% for Ba–Se, -0.46% for V–N and -1.59% for V–Se. The columns of bonds follow the same pairs of atoms at every pressure, those that at rest are within 1.2 times an atom's nearest distance and under 1 Å longer than the sum of the covalent radii, or else under 1.1 times that sum, counting only a cation's distances to anions.

The Birch–Murnaghan equation of third order is P = (3K/2)(x⁷ − x⁵)[1 + (3/4)(K′ − 4)(x² − 1)], with x = (V₀/V)^(1/3). With V₀ held at 29.948 Å³/atom, a fit to 4 points gives K = 43.8 ± 0.3 GPa and K′ = 4.42 ± 0.32, where the error bars are the standard errors of the fit. It returns the pressures 0.000 0.501 1.499 2.002 GPa, and misses none by more than 0.002. A single crystal under pressure has the same stress everywhere, so K should equal Reuss's bound from the elastic tensor, which is 43.9 GPa.

The parabola through the three points nearest to zero pressure gives the gap a slope of -35.9 ± 0.3 meV/GPa. Against the logarithm of the volume the slope, which is the gap's deformation potential, is +1.56 ± 0.03 eV. The error bar is the largest change as further points join the fit.

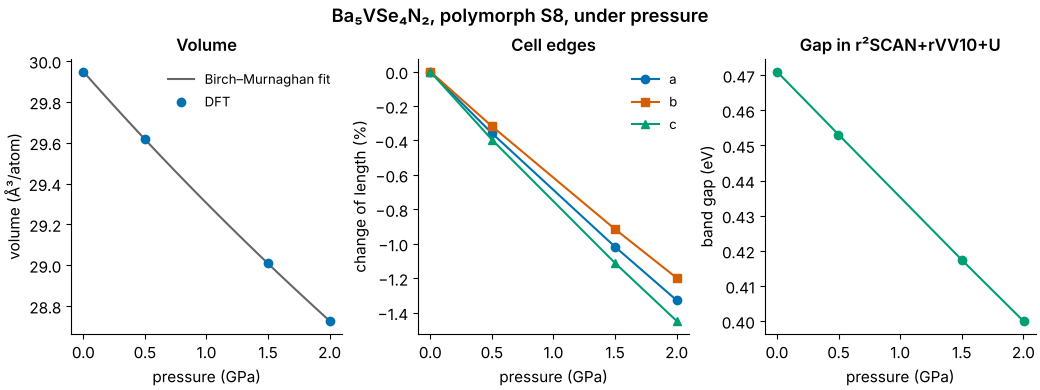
The volume of polymorph S8 against pressure (left), and the change in its cell's edges (middle) and its gap in DFT (right). That is the conventional P1 cell of these runs, whose a, b and c at rest are 9.25, 9.27 and 17.77 Å. At 2.00 GPa the volume is 4.1% smaller than at rest.

### As a strained film

The (0 0 1) planes are the lattice's most widely spaced, with the normal (0.00, 0.00, 1.00), and are the one orientation tried for a film. That plane is stretched or squeezed equally in all directions, as a substrate would hold it, with a positive misfit for a stretch, while the atoms, the thickness and the tilt of the cell's third axis relax. The cell is bulk crystal, with no surface or interface.

At a misfit of -2.0% the points were:

```
point 1
DAV:  28    -0.994321955814E+03   -0.15612E-05   -0.81338E-06  3224   0.192E-02
   1 F= -.99432196E+03 E0= -.99432196E+03  d E =-.200669E-13  mag=     4.0000
  in kB      21.27310    21.38337    -1.90405     0.44126    -0.16315     0.00325
  largest force 161.3 meV/Å
point 2
DAV:  11    -0.994324874724E+03   -0.11060E-05   -0.90455E-06  3312   0.206E-02
   1 F= -.99432487E+03 E0= -.99432487E+03  d E =-.179122E-23  mag=     4.0000
  in kB      21.64702    21.64378    -1.46316     0.41666    -0.09059     0.00813
  largest force 159.4 meV/Å
point 3
DAV:   9    -0.994326000821E+03   -0.32092E-06   -0.95824E-06  3448   0.210E-02
   1 F= -.99432600E+03 E0= -.99432600E+03  d E =-.362052E-15  mag=     4.0000
  in kB      21.54052    21.56549    -1.50092     0.38372    -0.03852     0.03494
  largest force 27.9 meV/Å
point 4
DAV:   8    -0.994326000454E+03    0.20823E-06   -0.51579E-06  3360   0.180E-02
   1 F= -.99432600E+03 E0= -.99432600E+03  d E =-.160332E-19  mag=     4.0000
  in kB      21.53565    21.56147    -1.55272     0.40068    -0.06195     0.02912
  largest force 13.0 meV/Å
point 5
DAV:   8    -0.994326058376E+03   -0.48390E-06   -0.29320E-06  3088   0.160E-02
   1 F= -.99432606E+03 E0= -.99432606E+03  d E =-.137331E-23  mag=     4.0000
  in kB      21.51594    21.54687    -1.54439     0.40380    -0.07567     0.02649
  largest force 10.2 meV/Å
point 6
DAV:   7    -0.994326133417E+03   -0.10899E-05   -0.30976E-06  3072   0.185E-02
   1 F= -.99432613E+03 E0= -.99432613E+03  d E =-.526038E-24  mag=     4.0000
  in kB      21.52457    21.55436    -1.53676     0.40122    -0.06878     0.02964
  largest force 8.1 meV/Å
```

The last point's cell, positions and forces are:

```
  volume of cell :     1396.71
      direct lattice vectors                 reciprocal lattice vectors
    -0.002695312  9.064657140 -0.041489402     0.000000346  0.110440475  0.026634312
     9.088215150  0.000885541 -0.003789861     0.110043808  0.000155837  0.026898546
     4.143402164  4.093671114-16.974660710    -0.000024570 -0.000269973 -0.058982445

 POSITION                                       TOTAL-FORCE (eV/Angst)
 -----------------------------------------------------------------------------------
      6.19327      7.11181    -12.26211         0.002238      0.000297     -0.001607
      6.48954      9.60052    -13.97800         0.001416     -0.003011      0.001724
      8.80314      7.61861    -13.72076         0.000005      0.000289     -0.001047
     11.49406      7.00278    -12.42546         0.000548      0.000429      0.001097
     11.17208      9.53616    -13.90114         0.001825      0.003403     -0.000158
     10.90953      3.15715    -12.40078        -0.000198      0.000305      0.000014
      4.30464     11.76385    -14.07966        -0.000054     -0.000401      0.000659
      7.32421      3.38700    -13.59354        -0.001780     -0.000640      0.007931
      6.99198      7.73997    -13.68076        -0.005065     -0.002461      0.002546
     10.70210      7.80537    -13.77009        -0.003862     -0.004422      0.000720
     11.60596     11.46192    -13.86284        -0.005800     -0.001021      0.001061
      6.14963     11.35927    -14.30975        -0.002372     -0.003338     -0.005257
      8.87887      5.11314     -2.59233         0.000429      0.000188     -0.000017
      2.06117      2.82731     -5.96393         0.000345      0.000324     -0.000217
     10.88458      6.85535    -16.20387         0.000049      0.000405     -0.000473
      4.34338      9.63214     -9.17637         0.000313      0.000252     -0.000020
      8.89951      9.61381     -2.72928         0.000451      0.000542     -0.000096
      6.62039      2.81301     -5.88086         0.000489      0.000347     -0.000270
      6.13057      6.92046    -16.06001         0.000948      0.000774     -0.000267
      4.37514      5.03665     -9.31022         0.000292      0.000363     -0.000158
      4.32375      9.65773     -2.56911         0.000397      0.000542     -0.000131
      6.60404      7.35555     -6.02298         0.000337      0.000297     -0.000278
      6.32912     11.48088    -16.78702        -0.000031      0.000149      0.000116
      8.86326      5.04245     -9.22673         0.000417      0.000444     -0.000367
      4.35899      5.06463     -2.65402         0.000373      0.000318     -0.000141
      2.07461      7.34103     -6.17599         0.000452      0.000469     -0.000471
     10.69033     11.58225    -16.38507         0.000672      0.000298     -0.000511
      8.87649      9.63485     -9.36596         0.000400      0.000226     -0.000195
      4.32040      9.61676     -5.91977         0.000146      0.000053     -0.000027
      2.09695      7.34943     -2.88484        -0.000083      0.000192     -0.001333
      8.41426      4.68696    -16.01856         0.001462      0.001669     -0.000750
      9.06408      5.16650    -12.40386        -0.002056     -0.000532      0.000751
     11.18264      2.83711     -9.53851         0.000425      0.000870      0.000927
      4.33288      5.08534     -5.99389         0.000218      0.000359     -0.000702
      6.58923      7.37505     -2.67406         0.000351      0.000386     -0.001293
      8.56246      9.20018    -16.24864         0.000785     -0.001022      0.001024
      8.79034     10.27839    -12.53042         0.000172      0.001489      0.000256
      6.60405      2.80384     -9.02470         0.001305      0.001692     -0.004710
      8.89178      5.09725     -5.93387         0.000346      0.000411     -0.001002
      6.62975      2.81866     -2.54647         0.000282     -0.000021      0.000952
      3.98230      9.29607    -16.18433         0.000335     -0.001529      0.000930
      4.30336      9.20408    -12.31587        -0.000236      0.000963     -0.000365
      6.61856      7.32625     -9.53380         0.000867     -0.000008      0.000927
      8.90328      9.60357     -6.04316         0.000267      0.000357     -0.000590
      2.06459      2.84181     -2.57381         0.000533      0.000055      0.000991
      4.00399      4.52236    -16.38267         0.000012      0.001141     -0.001008
      4.40728      5.12194    -12.56603         0.001147     -0.002231      0.000708
     11.15967      7.31794     -9.58093         0.000489      0.000341      0.000128
 -----------------------------------------------------------------------------------
    total drift:                               -0.011529     -0.008733      0.012712
```

The levels, in eV, are:

```
on the mesh  k = 0.0000 0.5000 0.0000  spin 1  highest filled 4.8831  lowest empty 5.8479
on the mesh  k = 0.0000 0.0000 0.0000  spin 1  highest filled 4.8492  lowest empty 5.3155
at an edge   k = 0.0000 0.0000 0.5000  spin 1  highest filled 4.8604  lowest empty 5.3050
at an edge   k = 0.0000 0.0000 0.0000  spin 1  highest filled 4.8492  lowest empty 5.3156
at an edge   k = 0.0000 0.0000 0.5000  spin 2  highest filled 3.3227  lowest empty 5.3208
at an edge   k = 0.0000 0.0000 0.0000  spin 2  highest filled 3.3301  lowest empty 5.3287
```

The gap is 5.3050 − 4.8831 = 0.4219 eV.

At a misfit of +2.0% the points were:

```
point 1
DAV:  28    -0.994367748760E+03    0.12448E-05   -0.17745E-05  4096   0.257E-02
   1 F= -.99436775E+03 E0= -.99436775E+03  d E =-.192451E-15  mag=     4.0001
  in kB     -20.38151   -20.37759    -1.05896    -0.17111     0.05293    -0.06141
  largest force 165.5 meV/Å
point 2
DAV:  11    -0.994370610777E+03   -0.20142E-06   -0.12533E-05  3504   0.247E-02
   1 F= -.99437061E+03 E0= -.99437061E+03  d E =-.125258E-10  mag=     4.0000
  in kB     -20.58737   -20.51149    -1.49955    -0.20071     0.08526     0.00605
  largest force 176.5 meV/Å
point 3
DAV:  10    -0.994372316477E+03   -0.21400E-05   -0.13131E-05  3760   0.222E-02
   1 F= -.99437232E+03 E0= -.99437232E+03  d E =-.353092E-24  mag=     4.0000
  in kB     -20.42221   -20.45743    -1.48748    -0.17679     0.03758    -0.04823
  largest force 31.5 meV/Å
point 4
DAV:   8    -0.994372201849E+03   -0.16630E-05   -0.21301E-05  4400   0.283E-02
   1 F= -.99437220E+03 E0= -.99437220E+03  d E =-.219975E-27  mag=     4.0000
  in kB     -20.50042   -20.42420    -1.45864    -0.18524     0.01356    -0.04269
  largest force 20.4 meV/Å
point 5
DAV:   8    -0.994372461873E+03   -0.21824E-05   -0.61502E-06  3360   0.183E-02
   1 F= -.99437246E+03 E0= -.99437246E+03  d E =-.527709E-30  mag=     4.0000
  in kB     -20.43243   -20.41301    -1.42115    -0.17092     0.05879    -0.06106
  largest force 13.8 meV/Å
point 6
DAV:   7    -0.994372394511E+03   -0.78158E-06   -0.37287E-06  3064   0.208E-02
   1 F= -.99437239E+03 E0= -.99437239E+03  d E =-.823667E-32  mag=     4.0000
  in kB     -20.44931   -20.42894    -1.43243    -0.18200     0.04782    -0.05229
  largest force 9.8 meV/Å
```

The last point's cell, positions and forces are:

```
  volume of cell :     1479.48
      direct lattice vectors                 reciprocal lattice vectors
    -0.002871062  9.434721395 -0.007329801    -0.000138308  0.106012279  0.026837686
     9.459073742  0.001026223  0.044693459     0.105591316  0.000053059  0.026936761
     4.222744154  4.198108803-16.561303116     0.000285017 -0.000046776 -0.060320907

 POSITION                                       TOTAL-FORCE (eV/Angst)
 -----------------------------------------------------------------------------------
      6.38591      7.39217    -11.90197        -0.002708     -0.000455      0.001033
      6.77071      9.96692    -13.50715        -0.002193      0.007444     -0.002158
      9.12113      8.03882    -13.19437        -0.004482     -0.000187      0.000005
     11.93397      7.24872    -12.07024        -0.001194     -0.001189      0.000015
     11.62665      9.87955    -13.40005        -0.001188      0.001648     -0.000765
     11.29074      3.25382    -12.06926         0.001227      0.000369     -0.001473
      4.43933     12.09656    -13.57587         0.001024      0.000279     -0.000196
      7.53305      3.45221    -13.25694        -0.000228     -0.001086     -0.000806
      7.29009      8.09111    -13.21513         0.008835      0.000160      0.001204
     11.06099      8.16237    -13.28746         0.008892      0.000492      0.004141
     12.09892     11.83194    -13.37040         0.001939     -0.003249     -0.000042
      6.33689     11.73139    -13.81369        -0.002330     -0.005174      0.001919
      9.18033      5.27039     -2.47532         0.000082      0.000115      0.000179
      2.11238      2.92637     -5.81338        -0.000180      0.000008      0.000261
     11.13406      7.03973    -15.67850        -0.000738     -0.000603     -0.001217
      4.51032     10.03342     -8.96445        -0.000446      0.000446     -0.000288
      9.20401      9.98987     -2.55083         0.000018     -0.000316      0.000155
      6.84846      2.91134     -5.77778        -0.000164      0.000127     -0.000010
      6.26743      7.11544    -15.50964        -0.000469     -0.000255     -0.001343
      4.53592      5.23211     -9.11652        -0.000513      0.000243      0.000052
      4.43960     10.00761     -2.47132        -0.000032     -0.000365      0.000201
      6.84495      7.62914     -5.82055        -0.000138      0.000032      0.000254
      6.36470     11.83575    -16.30363         0.000026      0.000110      0.000545
      9.20351      5.22347     -9.08104        -0.000279      0.000243     -0.000122
      4.48602      5.24166     -2.54200        -0.000197      0.000056      0.000371
      2.11328      7.61622     -6.01124        -0.000162      0.000094      0.000323
     11.00629     11.98027    -15.81126        -0.000438     -0.000407     -0.000019
      9.20764     10.04776     -9.09717        -0.000431      0.000428     -0.000234
      4.46356      9.98790     -5.77983        -0.000003     -0.000214      0.000231
      2.11445      7.60956     -2.78840         0.000608     -0.001185      0.000302
      8.52163      4.68638    -15.70041         0.000206     -0.000627      0.000121
      9.52844      5.31504    -12.23625         0.001571      0.000987      0.000004
     11.63527      2.94592     -9.30798        -0.000352      0.001408      0.000987
      4.47401      5.27282     -5.85876         0.000369     -0.000215     -0.000240
      6.81733      7.63868     -2.54509         0.000214     -0.000439      0.000778
      8.75363      9.50699    -15.80346         0.000070      0.000486      0.000309
      9.15227     10.73909    -12.22840        -0.000723     -0.001340     -0.000542
      6.83576      2.91345     -8.95669         0.000637     -0.000048     -0.001188
      9.21504      5.26895     -5.80563        -0.000064     -0.000074     -0.000586
      6.83695      2.90379     -2.45660         0.000255     -0.001146     -0.000006
     13.45342      9.57147    -15.71600        -0.000557      0.001188     -0.000236
      4.47185      9.45721    -12.02150        -0.001003     -0.000825     -0.000761
      6.90148      7.60816     -9.27379        -0.000887      0.000915     -0.000381
      9.22678      9.98741     -5.85245        -0.000250     -0.000330     -0.000306
      2.10059      2.93112     -2.50855        -0.000359     -0.000702     -0.000405
     13.45959      4.60495    -15.89714        -0.000083     -0.000528      0.000790
      4.62161      5.39811    -12.31623        -0.001509      0.002410     -0.000035
     11.56570      7.61000     -9.33650        -0.001674      0.001271     -0.000823
 -----------------------------------------------------------------------------------
    total drift:                                0.006724     -0.004504      0.004696
```

The levels, in eV, are:

```
on the mesh  k = 0.0000 0.0000 0.0000  spin 1  highest filled 4.4839  lowest empty 5.0046
at an edge   k = 0.0000 0.0000 0.5000  spin 1  highest filled 4.4975  lowest empty 5.0136
at an edge   k = 0.0000 0.0000 0.0000  spin 1  highest filled 4.4838  lowest empty 5.0046
at an edge   k = 0.0000 0.0000 0.5000  spin 2  highest filled 3.0468  lowest empty 5.0149
at an edge   k = 0.0000 0.0000 0.0000  spin 2  highest filled 3.0519  lowest empty 5.0117
```

The gap is 5.0046 − 4.4975 = 0.5071 eV.

The stress that the unstrained cell keeps does work on any strain, which would favour one sign. So the strain energy is the energy less V₀ σ₀:ε, where ε is the whole strain of the relaxed cell. Together, the points are:

| misfit (%) | energy (meV/atom) | strain energy (meV/atom) | from the elastic tensor (meV/atom) | mean tension in the plane (GPa) | strain along the normal (%) | space group | gap (eV) | cell's moment (μB) | largest atom's moment (μB) |
| --- | --- | --- | --- | --- | --- | --- | --- | --- | --- |
| -2.0 | 8.33 | 8.30 | 7.86 | -2.303 | 1.17 | P1 | 0.422 | 4.00 | 0.84 |
| 0.0 | 0.00 | 0.00 | 0.00 | 0.000 | 0.00 | P1 | 0.471 | 4.00 | 0.83 |
| 2.0 | 7.37 | 7.40 | 7.86 | 1.904 | -1.08 | P1 | 0.507 | 4.00 | 0.81 |

The elastic tensor gives this plane a biaxial modulus M of 105.2 GPa, an energy of M e² per volume, and a strain along the normal of -0.56 e. The strain energies depart from that as the response stops being linear.

A strain can split a band edge or change which band it is, so the gap's slope is given for each side, from the unstrained point and the nearest other. For each 1% by which the misfit rises it is +25 meV when squeezed and +18 meV when stretched.

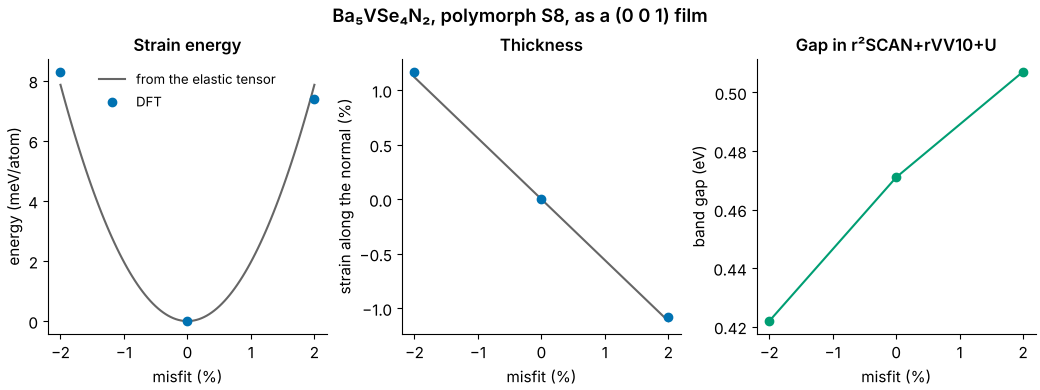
The strain energy of polymorph S8 when its (0 0 1) plane is stretched or squeezed equally in all directions (left), and its strain along the normal (middle) and its gap in DFT (right). The grey lines are what the elastic tensor predicts.

### How far to trust it

The error bars are those of the fits, and leave out the functional's error and the effect of temperature. These runs follow this polymorph alone, in its own cell and symmetry, so they would miss most transitions. These gaps are those of r²SCAN+rVV10+U, which are usually too small, so their changes mean more than their sizes.

## Ideal strength of Ba5VSe4N2, polymorph S8

The ideal strength is the highest stress that a perfect crystal bears before it gives way. A real one fails at its flaws far sooner, but the ideal strength sets the limit, and shows which bonds go first and whether shear or tension is the easier way to fail.

The runs' final points are from VASP's builds patched-r9 and patched-r10.

The settings and the unstrained structure are those of the elastic constants: VASP with plane waves up to 600 eV and r²SCAN+rVV10 with a Hubbard U of 1.8 eV on V's d shell (fitted to HSE06's moment in polymorph S1), in a cell of 48 atoms with a 2×2×1 k-mesh. There is no spin–orbit coupling. The spins are in the lowest collinear order that was found for this structure. A load is applied in steps, each to the last one's relaxed cell. One strain is imposed, and the other five and the atoms relax until those stresses match the unstrained cell's, to forces under 10 meV/Å, or 20 after eight points. A relaxation starts from a guess in the open learned potential PET-OMat, where that stays near the start. That guess could break a bond too soon, so where the stress falls by over 3% straight after its highest, the step is done again without it. A load ends once its stress has fallen by about 2% from its highest, or after twelve steps, or at a step that doesn't settle. So only the first peak is found, which may be a slip or a change of structure rather than a fracture. The first pull is across the most widely spaced planes. The shear slides the most widely spaced planes along their shortest repeat, in one sense only. The cell keeps whatever symmetry the load leaves it, so a weaker way of failing that breaks that symmetry, or needs a larger cell, would be missed. The numbers of k-points and of points in the Fourier grids stay as they were, so along a stretch the k-mesh gets finer and the grids coarser.

For each point the listings have VASP's last cycle, its energy in eV and its stress, and then the largest force. The stress is in kbar, in the order xx, yy, zz, xy, yz, zx, and is positive in compression. In the tables it is multiplied by −0.1 and resolved on the load. It is the true stress, and the strain is the engineering one. Normal stresses first have the finite basis's offset taken off, which is 0.149 GPa, with tension positive, times the unstrained volume over the cell's own. The unstrained cell keeps a stress of -0.005 -0.005 -0.002 0.000 0.001 0.001 GPa, with tension positive and in the order xx, yy, zz, yz, xz, xy. Indices are the conventional cell's, and Cartesian directions refer to the frame that has x along b and y along a. The unstrained cell's last point was:

```
DAV:  14    -0.994726157950E+03   -0.39036E-08   -0.41446E-08  2280   0.214E-03
   1 F= -.99472616E+03 E0= -.99472616E+03  d E =-.102423E-14  mag=     4.0000
  in kB      -1.44066    -1.44498    -1.47517    -0.01144    -0.00400    -0.01470
```

Gaps are followed on the k-mesh alone, whose points are in the calculated cell's reciprocal vectors, so the true one may be smaller.

The levels, in eV, are:

```
on the mesh  k = 0.0000 0.5000 0.0000  spin 1  highest filled 4.6896  lowest empty 5.6987
on the mesh  k = 0.0000 0.0000 0.0000  spin 1  highest filled 4.6750  lowest empty 5.1616
```

The gap is 5.1616 − 4.6896 = 0.4720 eV.

### The pull across (0 0 1)

In Cartesian axes the pull is along (0.00, 0.00, 1.00). Each step adds a strain of 4% to the last cell. At step 3 the stress fell when the relaxation started from the guess, so that run is set aside, and from that step on the listings are of runs without one.

Step 1:

```
point 1
DAV:  28    -0.994272791277E+03    0.55814E-07   -0.20653E-06  3150   0.141E-02
   1 F= -.99427279E+03 E0= -.99427279E+03  d E =-.781084E-16  mag=     4.0000
  in kB      -0.71465    -0.80815   -23.86236     0.05470    -0.16802     0.13204
  largest force 112.2 meV/Å
point 2
DAV:  13    -0.994281653775E+03   -0.20426E-05   -0.13987E-05  4065   0.179E-02
   1 F= -.99428165E+03 E0= -.99428165E+03  d E =-.179605E-24  mag=     4.0000
  in kB      -1.44501    -1.33256   -24.29556     0.09684    -0.17053     0.23818
  largest force 126.0 meV/Å
point 3
DAV:  10    -0.994285358521E+03   -0.47014E-06   -0.72927E-06  3705   0.138E-02
   1 F= -.99428536E+03 E0= -.99428536E+03  d E =-.344788E-31  mag=     4.0000
  in kB      -1.49990    -1.47410   -24.42004     0.02448    -0.08389     0.13553
  largest force 49.3 meV/Å
point 4
DAV:   8    -0.994286081681E+03   -0.22110E-05   -0.13667E-05  4620   0.189E-02
   1 F= -.99428608E+03 E0= -.99428608E+03  d E =-.427241E-35  mag=     4.0000
  in kB      -1.41615    -1.40714   -24.49113     0.01135    -0.07415     0.04320
  largest force 28.1 meV/Å
point 5
DAV:   8    -0.994286212623E+03   -0.47508E-06   -0.22118E-06  3315   0.114E-02
   1 F= -.99428621E+03 E0= -.99428621E+03  d E =-.319897E-33  mag=     4.0000
  in kB      -1.37477    -1.40388   -24.51219    -0.01035    -0.06107     0.03658
  largest force 8.6 meV/Å
```

The last point's cell, positions and forces are:

```
  volume of cell :     1475.13
      direct lattice vectors                 reciprocal lattice vectors
    -0.005798408  9.195846761 -0.012926872     0.000018900  0.108780696  0.025567235
     9.204124186 -0.002117482  0.002205166     0.108640718  0.000105197  0.026103096
     4.184690910  4.096663928-17.433134608     0.000013728 -0.000080649 -0.057377687

 POSITION                                       TOTAL-FORCE (eV/Angst)
 -----------------------------------------------------------------------------------
      6.25723      7.21689    -12.57952        -0.003615     -0.002213      0.003102
      6.56117      9.71090    -14.30379         0.001246      0.004036     -0.001332
      8.90810      7.77878    -14.00259         0.003766      0.001908     -0.001218
     11.61356      7.09993    -12.72094         0.000140      0.002858      0.000574
     11.35755      9.64551    -14.20780         0.003200      0.005721      0.002736
     11.07067      3.17475    -12.78160        -0.000503      0.001157      0.001386
      4.36765     11.92063    -14.42592         0.004560      0.000720     -0.001890
      7.46692      3.36617    -14.08301        -0.003275     -0.000707      0.001112
      7.08805      7.85875    -13.98205         0.004136     -0.000725      0.001820
     10.82652      7.92798    -14.05895        -0.002606     -0.007042      0.000695
     11.79281     11.58503    -14.19563        -0.001766     -0.006997     -0.004725
      6.22972     11.47285    -14.67725        -0.003705      0.001206      0.004291
      8.98075      5.13477     -2.66128        -0.000289      0.000748     -0.000869
      2.08319      2.84372     -6.09982        -0.000057     -0.000170     -0.003020
     10.96693      6.87517    -16.52596         0.001211      0.000025     -0.000849
      4.38997      9.74998     -9.42425         0.001448      0.000520     -0.001535
      8.99679      9.73295     -2.76023        -0.000335     -0.000731      0.000362
      6.69471      2.82998     -6.01748        -0.000231     -0.000140     -0.004042
      6.20489      6.92952    -16.35188        -0.002183      0.000028     -0.001551
      4.42252      5.08952     -9.56723         0.001094     -0.000403     -0.001298
      4.36729      9.75829     -2.65519         0.000522     -0.000651      0.000673
      6.68643      7.43202     -6.13389         0.000171      0.000239     -0.001190
      6.33722     11.53346    -17.20276         0.000676     -0.000162      0.002228
      8.97087      5.08752     -9.53779        -0.001125     -0.000806     -0.001995
      4.40164      5.10859     -2.70302         0.000270      0.000962      0.000412
      2.08554      7.42229     -6.27316        -0.000331      0.000213     -0.001520
     10.83394     11.64175    -16.78190         0.001397      0.001533      0.002391
      8.97458      9.77505     -9.61323        -0.001803      0.001095     -0.001336
      4.36581      9.71959     -6.08174        -0.000663     -0.000627     -0.001069
      2.10204      7.42158     -2.90171        -0.000512     -0.000751      0.002129
      8.48071      4.60133    -16.50329        -0.001471      0.001641      0.002700
      9.19867      5.20678    -12.80056        -0.001284      0.001088     -0.000618
     11.32274      2.86045     -9.85936        -0.000669      0.001083      0.001184
      4.37735      5.14294     -6.14239        -0.000448     -0.000283      0.000814
      6.67106      7.44171     -2.71308        -0.000663      0.000445      0.000746
      8.62583      9.24227    -16.64574        -0.000069     -0.001323      0.001754
      8.91105     10.43061    -12.87619        -0.002737     -0.000743      0.002669
      6.67947      2.82568     -9.19361         0.001492     -0.001652     -0.001600
      8.99897      5.14506     -6.10270         0.000026     -0.000180      0.001022
      6.69543      2.83065     -2.59876         0.000116      0.000076     -0.000808
      3.99899      9.32812    -16.57111         0.000153     -0.002299      0.003057
      4.36916      9.31981    -12.62212         0.002602     -0.002436      0.000118
      6.69916      7.40693     -9.83961         0.000240     -0.000137     -0.002513
      9.00765      9.71342     -6.17352        -0.000594      0.000261      0.000682
      2.08563      2.85244     -2.69989         0.000724     -0.000604     -0.001499
     13.23237      4.51112    -16.83469         0.000457      0.000377      0.001502
      4.42961      5.21229    -12.91539         0.000600      0.003137     -0.002599
     11.28826      7.40406     -9.82633         0.000688      0.000705     -0.001079
 -----------------------------------------------------------------------------------
    total drift:                                0.001506      0.000434     -0.003456
```

The levels, in eV, are:

```
on the mesh  k = 0.0000 0.5000 0.0000  spin 1  highest filled 4.5021  lowest empty 5.4784
on the mesh  k = 0.0000 0.0000 0.0000  spin 1  highest filled 4.4698  lowest empty 5.0234
```

The gap is 5.0234 − 4.5021 = 0.5213 eV.

Step 2:

```
point 1
DAV:  28    -0.993164395661E+03    0.82127E-07   -0.25390E-06  3315   0.152E-02
   1 F= -.99316440E+03 E0= -.99316440E+03  d E =-.470090E-29  mag=     4.0000
  in kB      -0.79327    -1.25332   -36.35578    -0.09321    -0.03305    -0.09979
  largest force 165.9 meV/Å
point 2
DAV:  14    -0.993170805306E+03   -0.19711E-05   -0.13904E-05  4455   0.162E-02
   1 F= -.99317081E+03 E0= -.99317081E+03  d E =-.130449E-28  mag=     4.0000
  in kB      -1.48808    -1.26563   -36.51165    -0.01367     0.00921    -0.01732
  largest force 181.9 meV/Å
point 3
DAV:  12    -0.993176904568E+03    0.82994E-06   -0.42770E-06  3525   0.145E-02
   1 F= -.99317690E+03 E0= -.99317690E+03  d E =-.268061E-22  mag=     4.0000
  in kB      -1.42592    -1.46980   -36.49407    -0.00964    -0.03744    -0.04953
  largest force 42.8 meV/Å
point 4
DAV:  10    -0.993177913017E+03   -0.47673E-06   -0.52752E-06  3690   0.121E-02
   1 F= -.99317791E+03 E0= -.99317791E+03  d E =-.222297E-20  mag=     4.0000
  in kB      -1.36888    -1.42167   -36.16573    -0.03400    -0.06780    -0.03284
  largest force 33.8 meV/Å
point 5
DAV:  10    -0.993178907678E+03    0.10059E-05   -0.12383E-05  4620   0.181E-02
   1 F= -.99317891E+03 E0= -.99317891E+03  d E =-.334498E-18  mag=     4.0000
  in kB      -1.37639    -1.40276   -35.88171    -0.03152    -0.06358     0.02810
  largest force 21.2 meV/Å
point 6
DAV:  10    -0.993179513802E+03    0.24454E-07   -0.62771E-06  3750   0.130E-02
   1 F= -.99317951E+03 E0= -.99317951E+03  d E =-.310642E-16  mag=     4.0000
  in kB      -1.38950    -1.37047   -35.62390    -0.02149    -0.10568     0.04311
  largest force 7.4 meV/Å
```

The last point's cell, positions and forces are:

```
  volume of cell :     1519.29
      direct lattice vectors                 reciprocal lattice vectors
    -0.008901875  9.167354973  0.033216639     0.000070573  0.108995714  0.024031041
     9.143721797 -0.005179310 -0.003361251     0.109373917  0.000015015  0.025167620
     4.167099833  3.990545304-18.111841610    -0.000020169  0.000199892 -0.055173095

 POSITION                                       TOTAL-FORCE (eV/Angst)
 -----------------------------------------------------------------------------------
      6.18722      7.20174    -13.01164         0.001472      0.000110      0.000489
      6.46840      9.63064    -14.80809         0.001516     -0.000636      0.000218
      8.84241      7.78072    -14.42648        -0.000205     -0.003633     -0.003261
     11.52825      7.09829    -13.10907         0.000347      0.001523     -0.003830
     11.32588      9.59070    -14.69026        -0.001386     -0.002527     -0.001512
     11.04095      3.13830    -13.33360        -0.002175      0.001604      0.005591
      4.34746     11.90137    -15.00432         0.007278     -0.001452     -0.000156
      7.48687      3.27402    -14.74754        -0.002456     -0.000935      0.000575
      7.02257      7.82288    -14.42571         0.000371     -0.000177      0.001400
     10.75762      7.89331    -14.47650         0.000313      0.002129      0.005638
     11.73062     11.52366    -14.73018        -0.000115      0.000096     -0.000224
      6.19397     11.38786    -15.25077        -0.003721      0.002723     -0.001245
      8.92876      5.03896     -2.82321        -0.000235     -0.000686      0.000657
      2.07500      2.78635     -6.32020        -0.000142     -0.000162      0.000308
     10.91243      6.67853    -16.83865         0.001238     -0.002686     -0.001664
      4.35881      9.67589     -9.76182         0.000091     -0.000018     -0.000283
      8.93973      9.65552     -2.82189        -0.000143      0.000956      0.000149
      6.65448      2.77342     -6.27707         0.000230     -0.000211     -0.000458
      6.16302      6.72810    -16.66977         0.000119     -0.000124     -0.001345
      4.39641      5.03235     -9.95123         0.001442      0.001648      0.001965
      4.34647      9.67505     -2.77560        -0.000121      0.000318      0.000129
      6.64828      7.35780     -6.24455        -0.000910     -0.000811     -0.002625
      6.29297     11.32798    -17.81867         0.000296      0.000118      0.000983
      8.91553      5.02190     -9.99227         0.000204      0.000536      0.000244
      4.37390      5.02225     -2.76141         0.000230     -0.000721      0.000306
      2.07172      7.35162     -6.38576         0.000197     -0.000178      0.000225
     10.79406     11.43235    -17.42898        -0.000408     -0.000028     -0.001230
      8.91567      9.71653     -9.99155        -0.000010     -0.000262      0.000629
      4.33722      9.61923     -6.32545        -0.000313     -0.000348     -0.000827
      2.09023      7.33451     -2.92634        -0.000489      0.000219      0.000662
      8.45177      4.41189    -17.15673         0.001228     -0.000071      0.000214
      9.12768      5.14466    -13.36006         0.000443      0.000270     -0.002403
     11.25854      2.82108    -10.39059         0.000034      0.000808     -0.001974
      4.34755      5.09996     -6.41615        -0.000384     -0.000474     -0.000754
      6.63492      7.34832     -2.76909        -0.000156      0.000192     -0.001226
      8.57159      9.03776    -17.20168         0.000125      0.000889      0.002132
      8.83964     10.39331    -13.34898         0.002516     -0.001015     -0.003644
      6.64570      2.77592     -9.48335        -0.001569      0.001991      0.002970
      8.94640      5.09663     -6.34867        -0.000821     -0.000584     -0.000592
      6.65295      2.76782     -2.88249        -0.000396      0.000503      0.001914
      3.98650      9.14659    -17.04506        -0.000183     -0.000681      0.001568
      4.34569      9.32902    -13.03165        -0.000330     -0.000041     -0.000428
      6.65404      7.33839    -10.32813         0.000070      0.000611      0.000560
      8.95359      9.61493     -6.40333        -0.000871     -0.000011     -0.000592
      2.08029      2.78494     -3.01350        -0.000338     -0.000397      0.001270
     13.16045      4.37633    -17.53492        -0.000966      0.000995      0.001155
      4.36368      5.21163    -13.48864        -0.001450      0.000418     -0.001173
     11.21355      7.33610    -10.28403         0.000529      0.000211     -0.000501
 -----------------------------------------------------------------------------------
    total drift:                                0.001706      0.002961      0.013718
```

The levels, in eV, are:

```
on the mesh  k = 0.0000 0.5000 0.0000  spin 1  highest filled 4.3259  lowest empty 5.2234
on the mesh  k = 0.0000 0.0000 0.0000  spin 1  highest filled 4.2848  lowest empty 4.8832
```

The gap is 4.8832 − 4.3259 = 0.5573 eV.

Step 3:

```
point 1
DAV:  28    -0.991516020371E+03   -0.22453E-05   -0.17863E-05  3880   0.295E-02
   1 F= -.99151602E+03 E0= -.99151602E+03  d E =-.914642E-27  mag=     4.0001
  in kB      -9.19025    -8.86088   -53.28899    -0.09439     0.05079     0.34120
  largest force 885.7 meV/Å
point 2
DAV:  16    -0.991788273165E+03   -0.26278E-06   -0.95751E-06  3408   0.186E-02
   1 F= -.99178827E+03 E0= -.99178827E+03  d E =-.532380E-13  mag=     4.0000
  in kB      -1.70195    -1.69096   -41.03847     0.02526     0.14528    -0.00732
  largest force 211.0 meV/Å
point 3
DAV:  15    -0.991831128069E+03    0.76511E-06   -0.13457E-05  3736   0.219E-02
   1 F= -.99183113E+03 E0= -.99183113E+03  d E =-.334968E-22  mag=     4.0000
  in kB      -1.11702    -1.04508   -35.87003    -0.12721    -0.01597    -0.16044
  largest force 197.8 meV/Å
point 4
DAV:  17    -0.991864556914E+03   -0.10981E-05   -0.46939E-06  3176   0.170E-02
   1 F= -.99186456E+03 E0= -.99186456E+03  d E =-.979797E-15  mag=     4.0000
  in kB      -1.34373    -1.30088   -34.84257     0.11077     0.12682     0.09981
  largest force 114.3 meV/Å
point 5
DAV:  15    -0.991902837389E+03   -0.32013E-06   -0.40687E-06  3072   0.153E-02
   1 F= -.99190284E+03 E0= -.99190284E+03  d E =-.143025E-29  mag=     4.0000
  in kB      -1.54484    -1.51728   -35.34322     0.06534     0.09011     0.16319
  largest force 152.7 meV/Å
point 6
DAV:  12    -0.991938408819E+03   -0.12641E-05   -0.19785E-05  4424   0.229E-02
   1 F= -.99193841E+03 E0= -.99193841E+03  d E =-.473315E-12  mag=     4.0000
  in kB      -1.74401    -1.71020   -33.86504    -0.01119    -0.03624    -0.00727
  largest force 102.8 meV/Å
point 7
DAV:  17    -0.991937957816E+03   -0.63364E-06   -0.68143E-06  3248   0.190E-02
   1 F= -.99193796E+03 E0= -.99193796E+03  d E =-.314777E-12  mag=     4.0000
  in kB      -1.57784    -1.55791   -30.73115    -0.13216    -0.25177     0.01219
  largest force 185.5 meV/Å
point 8
DAV:  15    -0.991947504754E+03   -0.15964E-05   -0.14176E-05  3512   0.236E-02
   1 F= -.99194750E+03 E0= -.99194750E+03  d E =-.258117E-34  mag=     4.0000
  in kB      -1.23139    -1.24417   -33.46096    -0.02226    -0.08757    -0.01739
  largest force 88.5 meV/Å
point 9
DAV:  14    -0.991954496279E+03   -0.20506E-05   -0.20277E-05  4192   0.246E-02
   1 F= -.99195450E+03 E0= -.99195450E+03  d E =-.221376E-15  mag=     4.0000
  in kB      -1.39628    -1.32737   -32.50151     0.06468    -0.08253     0.10128
  largest force 62.5 meV/Å
point 10
DAV:  17    -0.991946189482E+03   -0.68382E-06   -0.59804E-06  3216   0.197E-02
   1 F= -.99194619E+03 E0= -.99194619E+03  d E =-.723137E-14  mag=     4.0000
  in kB      -1.29097    -1.46162   -30.92038    -0.05925    -0.32054     0.18631
  largest force 127.8 meV/Å
point 11
DAV:  15    -0.991957452307E+03   -0.11984E-05   -0.10788E-05  3560   0.215E-02
   1 F= -.99195745E+03 E0= -.99195745E+03  d E =-.794779E-14  mag=     4.0000
  in kB      -1.33385    -1.31595   -32.43902    -0.00674    -0.18032     0.07104
  largest force 41.2 meV/Å
point 12
DAV:  15    -0.991957741100E+03   -0.11912E-05   -0.90303E-06  3472   0.196E-02
   1 F= -.99195774E+03 E0= -.99195774E+03  d E =-.112149E-12  mag=     4.0000
  in kB      -1.32357    -1.36256   -32.07994    -0.03514    -0.14503     0.10458
  largest force 61.9 meV/Å
point 13
DAV:  15    -0.991958827363E+03   -0.16674E-05   -0.15158E-05  4080   0.237E-02
   1 F= -.99195883E+03 E0= -.99195883E+03  d E =-.561721E-13  mag=     4.0000
  in kB      -1.35035    -1.31766   -32.17065     0.01358    -0.16654     0.13832
  largest force 123.5 meV/Å
point 14
DAV:  15    -0.991960091742E+03   -0.74155E-06   -0.69894E-06  3096   0.169E-02
   1 F= -.99196009E+03 E0= -.99196009E+03  d E =-.378746E-14  mag=     4.0000
  in kB      -1.27167    -1.09196   -32.09539     0.00342    -0.23953     0.14797
  largest force 147.6 meV/Å
point 15
DAV:  16    -0.991967263659E+03   -0.19608E-05   -0.14609E-05  3288   0.192E-02
   1 F= -.99196726E+03 E0= -.99196726E+03  d E =-.147756E-13  mag=     4.0000
  in kB      -1.17686    -0.83274   -31.66315    -0.01040    -0.33577     0.14120
  largest force 253.4 meV/Å
point 16
DAV:  19    -0.991670365760E+03   -0.21388E-05   -0.11608E-05  3448   0.191E-02
   1 F= -.99167037E+03 E0= -.99167037E+03  d E =-.142822E-25  mag=     4.0000
  in kB       1.24791     2.41121   -28.51337    -1.55686    -2.27805     0.25419
  largest force 3560.8 meV/Å
point 17
DAV:  19    -0.991973529132E+03   -0.14349E-05   -0.16812E-05  3760   0.214E-02
   1 F= -.99197353E+03 E0= -.99197353E+03  d E =-.962009E-14  mag=     4.0000
  in kB      -1.38332    -1.47147   -31.95790     0.01051    -0.15638     0.02294
  largest force 239.0 meV/Å
point 18
DAV:  15    -0.991979668935E+03   -0.13970E-05   -0.11268E-05  3208   0.202E-02
   1 F= -.99197967E+03 E0= -.99197967E+03  d E =-.316012E-11  mag=     4.0000
  in kB      -1.34524    -1.60363   -31.67798     0.07883    -0.18062     0.10300
  largest force 135.5 meV/Å
```

The last point's cell, positions and forces are:

```
  volume of cell :     1558.96
      direct lattice vectors                 reciprocal lattice vectors
    -0.009003226  9.138291799  0.119825365     0.000207056  0.109140123  0.022095264
     9.052362011 -0.005176138 -0.059262455     0.110631142 -0.000217203  0.024877049
     4.240177794  3.802719273-18.823363877    -0.000346987  0.000695446 -0.053063135

 POSITION                                       TOTAL-FORCE (eV/Angst)
 -----------------------------------------------------------------------------------
      6.14498      7.13710    -13.53286        -0.023137     -0.006098      0.051261
      6.38613      9.44968    -15.30570         0.023458     -0.127313      0.040159
      8.77379      7.73934    -14.84937        -0.002556     -0.004102      0.002894
     11.47640      7.12336    -13.47293         0.006574      0.003336      0.002575
     11.26062      9.50530    -15.19236        -0.006827     -0.016815     -0.000253
     10.99452      3.07270    -13.87613        -0.021719      0.017419      0.100230
      4.40031     11.82136    -15.50476        -0.005768      0.016648     -0.015150
      7.54994      3.12304    -15.38730        -0.001517      0.005370      0.019250
      6.95928      7.76788    -14.94087         0.004929      0.123563     -0.022006
     10.67595      7.83671    -14.85534         0.014713      0.008602     -0.044218
     11.64601     11.43058    -15.21911        -0.002848     -0.029462     -0.010290
      6.16295     11.30855    -15.78207         0.028961      0.012249      0.004755
      8.90169      4.91933     -3.30077         0.001385      0.003904      0.007624
      2.12116      2.69335     -6.61619        -0.008591     -0.003403      0.010927
     11.00111      6.33451    -16.92211        -0.004541      0.011692      0.002614
      4.37257      9.55511    -10.13271        -0.000607     -0.000084      0.002172
      8.91430      9.56713     -2.70129         0.001114      0.009624     -0.003889
      6.63387      2.68189     -6.70171         0.000622      0.000253     -0.009338
      6.27770      6.45745    -17.01225        -0.006564     -0.009398     -0.037059
      4.39945      4.94683    -10.40999         0.003259      0.000563      0.019038
      4.37789      9.50354     -3.16750        -0.001325     -0.001556      0.012168
      6.62701      7.22737     -6.46412         0.004398      0.001205     -0.008990
      6.36298     11.04418    -18.36078         0.001429      0.002788     -0.031709
      8.86064      4.90714    -10.59339         0.000926      0.004540      0.005159
      4.40542      4.80726     -2.38265         0.001539     -0.014850     -0.004933
      2.11081      7.22691     -6.48141        -0.000126      0.000555     -0.002139
     10.87098     11.15151    -18.19849         0.000266      0.005086     -0.011545
      8.87044      9.60463    -10.39420         0.002930     -0.003943     -0.001649
      4.34757      9.47451     -6.56984        -0.003345     -0.000955     -0.021838
      2.13974      7.18449     -2.89301         0.001319     -0.000963     -0.003681
      8.55734      4.11598    -17.71035         0.005938     -0.007200      0.010338
      9.03399      5.04734    -13.97387         0.005016     -0.000360      0.000495
     11.20365      2.74503    -11.01711        -0.013411     -0.004772     -0.043182
      4.33348      5.02809     -7.04265         0.000753      0.005209     -0.008601
      6.63313      7.19794     -2.83114        -0.001046     -0.004029     -0.015569
      8.67520      8.78191    -17.77107        -0.005900     -0.000275     -0.005279
      8.78131     10.32535    -13.79610         0.006186     -0.006944     -0.008615
      6.64030      2.68400     -9.91266        -0.005016      0.002740      0.010003
      8.91128      5.00467     -6.60804         0.004146     -0.001543     -0.012689
      6.63038      2.65884     -3.36929        -0.003276      0.002960      0.016251
      4.08993      8.93179    -17.31502        -0.001997      0.009669      0.005788
      4.37315      9.31268    -13.41822        -0.000185      0.006662     -0.008547
      6.63770      7.22711    -10.86964        -0.000013      0.003154     -0.013644
      8.93181      9.46745     -6.85094         0.001950     -0.000394      0.004395
      2.14394      2.66918     -3.31798         0.007688      0.004643     -0.021569
      4.11143      4.18273    -18.19533        -0.003140     -0.004070      0.019838
      4.27055      5.20670    -14.12339        -0.002427     -0.016592      0.004326
     11.13545      7.23919    -10.79873        -0.003616      0.002688      0.014122
 -----------------------------------------------------------------------------------
    total drift:                                0.004889     -0.003457      0.003241
```

The levels, in eV, are:

```
on the mesh  k = 0.0000 0.5000 0.0000  spin 1  highest filled 4.1212  lowest empty 4.9627
on the mesh  k = 0.0000 0.0000 0.0000  spin 1  highest filled 4.0577  lowest empty 4.7235
```

The gap is 4.7235 − 4.1212 = 0.6023 eV.

The table follows the longest of each kind of bond that the unstrained crystal has, which are the contacts within 1.2 times an atom's nearest distance and under 1 Å longer than the sum of the covalent radii, or else under 1.1 times that sum, counting only a cation's distances to anions. Together, the steps are:

| strain (%) | stress (GPa) | energy (meV/atom) | volume (Å³/atom) | space group | gap on the mesh (eV) | cell's moment (μB) | largest atom's moment (μB) | longest Ba–N (Å) | longest Ba–Se (Å) | longest V–N (Å) | longest V–Se (Å) |
| --- | --- | --- | --- | --- | --- | --- | --- | --- | --- | --- | --- |
| 0.00 | -0.002 | 0.00 | 29.948 | P1 | 0.472 | 4.00 | 0.83 | 3.469 | 3.558 | 1.992 | 2.678 |
| 4.00 | 2.306 | 9.17 | 30.732 | P1 | 0.521 | 4.00 | 0.84 | 3.443 | 3.782 | 1.988 | 2.759 |
| 8.16 | 3.421 | 32.22 | 31.652 | P1 | 0.557 | 4.00 | 0.85 | 3.447 | 4.457 | 1.975 | 2.858 |
| 12.49 | 3.030 | 57.22 | 32.478 | P1 | 0.602 | 4.00 | 1.04 | 3.430 | 5.274 | 1.964 | 3.091 |

At step 3 the atoms were still moving when the relaxation stopped, with a force of 136 meV/Å, so that row is no relaxed state. In the relaxed steps the other five stresses stay within 0.003 GPa of the unstrained cell's. The first step's rise in stress over its strain is 57.7 GPa, where the elastic tensor, calculated separately, gives 69.6 for a very small one. The work of a step is the mean of stress times volume at its two ends, times its logarithmic strain, summed over the components. Up to step 2 that comes to 30.6 meV per atom, against a rise in energy of 32.2.

The stress was at its highest in the last relaxed step, and the next step did not settle, so that stress, 3.42 GPa at a strain of 8.2%, is only a lower bound on this path's strength.

### The shear on (0 0 −1) along [−1 0 0]

In Cartesian axes the plane's normal is (0.00, 0.00, 1.00), and the side that it faces slides along (0.00, 1.00, 0.00). Each step adds a strain of 5.3% to the last cell.

Step 1:

```
point 1
DAV:  27    -0.994534245479E+03   -0.16748E-05   -0.52464E-06  3510   0.162E-02
   1 F= -.99453425E+03 E0= -.99453425E+03  d E =-.506239E-20  mag=     4.0001
  in kB      -1.29419    -1.54584    -1.42437     0.14580    -7.87673    -0.08934
  largest force 86.4 meV/Å
point 2
DAV:  11    -0.994537328773E+03   -0.14864E-05   -0.98172E-06  3780   0.178E-02
   1 F= -.99453733E+03 E0= -.99453733E+03  d E =-.136770E-25  mag=     4.0000
  in kB      -1.50431    -1.49541    -1.46349     0.00269    -7.88228     0.04864
  largest force 58.5 meV/Å
point 3
DAV:   8    -0.994538023942E+03   -0.46966E-06   -0.11607E-05  4125   0.170E-02
   1 F= -.99453802E+03 E0= -.99453802E+03  d E =-.295402E-12  mag=     4.0000
  in kB      -1.45450    -1.52228    -1.46357    -0.00504    -7.86289    -0.00454
  largest force 16.2 meV/Å
point 4
DAV:   7    -0.994538074775E+03   -0.11352E-05   -0.28559E-06  3435   0.126E-02
   1 F= -.99453807E+03 E0= -.99453807E+03  d E =-.414556E-11  mag=     4.0000
  in kB      -1.44524    -1.48194    -1.42692     0.00234    -7.84415    -0.01251
  largest force 5.0 meV/Å
```

The last point's cell, positions and forces are:

```
  volume of cell :     1438.87
      direct lattice vectors                 reciprocal lattice vectors
    -0.006775999  9.252835882 -0.022450915     0.000030599  0.108125822  0.020947102
     9.278034632 -0.003095629  0.002425931     0.107774403  0.000144738  0.027124120
     4.215591443  3.247151229-16.767469173     0.000015552 -0.000144755 -0.059663416

 POSITION                                       TOTAL-FORCE (eV/Angst)
 -----------------------------------------------------------------------------------
      6.28913      6.56867    -12.06939        -0.000995      0.000427     -0.000172
      6.62307      9.04782    -13.74512        -0.000685     -0.002904     -0.002476
      8.97867      7.16513    -13.41680         0.002664      0.002057      0.001930
     11.73001      6.46263    -12.18869        -0.000316      0.000668     -0.000435
     11.44959      8.99767    -13.63837        -0.001501     -0.001985      0.000351
     11.12853      2.55378    -12.30453        -0.000840      0.000804      0.001119
      4.40845     11.24100    -13.83041         0.004230     -0.001286     -0.002365
      7.49433      2.67259    -13.50909         0.001016      0.000810     -0.001377
      7.15187      7.21620    -13.43166        -0.001930      0.002932     -0.000097
     10.90305      7.29006    -13.48721        -0.000458     -0.001333     -0.001025
     11.89169     10.94050    -13.64855        -0.004626     -0.000731      0.001844
      6.25917     10.81403    -14.08613         0.000786      0.000059      0.001022
      9.05278      5.02279     -2.53138        -0.000228      0.000333     -0.000006
      2.10070      2.55657     -5.89009        -0.000076      0.000080      0.000594
     11.04756      6.08800    -15.84344         0.000725      0.000348      0.000202
      4.43798      9.35136     -9.07707         0.000065     -0.000207      0.000299
      9.06228      9.65684     -2.67525        -0.000388      0.000368     -0.000210
      6.74272      2.54554     -5.83155        -0.000166      0.000350      0.000000
      6.26141      6.16069    -15.71797        -0.001046      0.000254     -0.000035
      4.44779      4.64661     -9.20934         0.000480      0.000468      0.000413
      4.40179      9.67950     -2.54912        -0.000687      0.000314      0.000052
      6.74061      7.17199     -5.93668         0.000025      0.000274      0.000533
      6.37307     10.79558    -16.56925         0.000751     -0.000532     -0.000264
      9.04954      4.63570     -9.17454         0.000489      0.000464      0.000278
      4.43338      5.00009     -2.59550        -0.000279      0.000135     -0.000299
      2.09579      7.15782     -6.08615         0.000234      0.000251      0.000464
     10.91924     10.91584    -16.15333        -0.000044     -0.000164     -0.000949
      9.03570      9.36112     -9.24420         0.000333     -0.000050      0.000026
      4.40025      9.48728     -5.86515         0.000346     -0.000023      0.000484
      2.10974      7.31901     -2.84538         0.000194     -0.000005      0.000069
      8.53893      3.78692    -15.90793        -0.000822     -0.001053      0.000946
      9.27381      4.56509    -12.36211        -0.000429     -0.000594     -0.000403
     11.42178      2.37989     -9.45814         0.000616      0.000698     -0.000138
      4.41328      4.86483     -5.93816         0.000027     -0.000187     -0.000286
      6.73095      7.35054     -2.63594         0.000032      0.000028     -0.000439
      8.69807      8.49733    -16.04350        -0.001226     -0.000313      0.000214
      9.00060      9.84244    -12.41611        -0.001031      0.000618     -0.000375
      6.72352      2.38787     -9.00019         0.001613     -0.000915      0.002729
      9.06462      4.86015     -5.88806        -0.000077     -0.000680     -0.000110
      6.74479      2.70610     -2.49669         0.000049     -0.000402     -0.001047
      4.04216      8.56394    -15.94193         0.003005     -0.000889     -0.000585
      4.41217      8.67503    -12.13399         0.001560      0.001357      0.001013
      6.76973      6.95309     -9.41810        -0.000129      0.000438     -0.000461
      9.07476      9.48106     -5.96990         0.000225      0.000068      0.000129
      2.10312      2.72243     -2.56305         0.000283     -0.000043      0.001076
     13.34216      3.70615    -16.17706         0.001812     -0.001487     -0.000044
      4.46006      4.61902    -12.46892        -0.003246      0.000463     -0.002374
     11.35692      6.95398     -9.47442        -0.000336      0.000715      0.000180
 -----------------------------------------------------------------------------------
    total drift:                               -0.003940      0.005715     -0.007572
```

The levels, in eV, are:

```
on the mesh  k = 0.0000 0.5000 0.0000  spin 1  highest filled 4.7227  lowest empty 5.6674
on the mesh  k = 0.0000 0.0000 0.0000  spin 1  highest filled 4.7061  lowest empty 5.1584
```

The gap is 5.1584 − 4.7227 = 0.4357 eV.

Step 2:

```
point 1
DAV:  27    -0.993978984085E+03   -0.16054E-05   -0.52653E-06  3555   0.152E-02
   1 F= -.99397898E+03 E0= -.99397898E+03  d E =-.690302E-16  mag=     4.0001
  in kB      -1.32172    -1.70381    -1.75259     0.17260   -15.24708     0.13730
  largest force 98.8 meV/Å
point 2
DAV:  12    -0.993982340914E+03   -0.84152E-06   -0.76003E-06  3885   0.139E-02
   1 F= -.99398234E+03 E0= -.99398234E+03  d E =-.272187E-21  mag=     4.0000
  in kB      -1.52466    -1.55630    -1.41209     0.04779   -15.29253    -0.04971
  largest force 64.0 meV/Å
point 3
DAV:  11    -0.993983299593E+03   -0.12841E-05   -0.54648E-06  3450   0.161E-02
   1 F= -.99398330E+03 E0= -.99398330E+03  d E =-.433051E-13  mag=     4.0000
  in kB      -1.47422    -1.50125    -1.37092     0.01061   -15.22557    -0.05061
  largest force 37.5 meV/Å
point 4
DAV:  10    -0.993983490751E+03   -0.14158E-05   -0.53742E-06  3405   0.155E-02
   1 F= -.99398349E+03 E0= -.99398349E+03  d E =-.573322E-16  mag=     4.0000
  in kB      -1.44878    -1.51486    -1.39590     0.02897   -15.22684    -0.01311
  largest force 20.9 meV/Å
point 5
DAV:  11    -0.993983771917E+03   -0.17270E-05   -0.92372E-06  3780   0.171E-02
   1 F= -.99398377E+03 E0= -.99398377E+03  d E =-.133919E-17  mag=     4.0000
  in kB      -1.43256    -1.52000    -1.41913     0.03634   -15.20070     0.02187
  largest force 19.2 meV/Å
point 6
DAV:  10    -0.993984022740E+03   -0.13366E-05   -0.84981E-06  3915   0.150E-02
   1 F= -.99398402E+03 E0= -.99398402E+03  d E =-.150361E-18  mag=     4.0000
  in kB      -1.44995    -1.51156    -1.40737     0.01199   -15.17592     0.00266
  largest force 19.1 meV/Å
point 7
DAV:  13    -0.993984918035E+03   -0.23426E-05   -0.18727E-05  4140   0.222E-02
   1 F= -.99398492E+03 E0= -.99398492E+03  d E =-.192824E-17  mag=     4.0000
  in kB      -1.46838    -1.45965    -1.37858    -0.02017   -15.07560    -0.01165
  largest force 69.3 meV/Å
point 8
DAV:  17    -0.993581201117E+03    0.15385E-06   -0.72964E-06  3420   0.150E-02
   1 F= -.99358120E+03 E0= -.99358120E+03  d E =-.385591E-12  mag=     4.0000
  in kB       1.60209     5.41837     0.74833    -2.52270   -15.91137     0.04685
  largest force 4655.8 meV/Å
point 9
DAV:  19    -0.993985569343E+03   -0.10943E-05   -0.19057E-05  4710   0.174E-02
   1 F= -.99398557E+03 E0= -.99398557E+03  d E =-.738203E-16  mag=     4.0000
  in kB      -1.49092    -1.57886    -1.41569     0.02893   -15.05048    -0.00539
  largest force 101.4 meV/Å
point 10
DAV:  16    -0.993999503697E+03   -0.21162E-05   -0.16297E-05  3840   0.188E-02
   1 F= -.99399950E+03 E0= -.99399950E+03  d E =-.390021E-21  mag=     4.0000
  in kB      -1.41526    -2.06528    -1.56933     0.24288   -14.84283     0.10916
  largest force 416.2 meV/Å
point 11
DAV:  16    -0.993829887341E+03   -0.23210E-06   -0.76443E-06  3495   0.159E-02
   1 F= -.99382989E+03 E0= -.99382989E+03  d E =-.573926E-13  mag=     4.0000
  in kB      -0.05870    -0.95673    -1.00051     0.01163   -15.84614     0.26339
  largest force 1871.0 meV/Å
point 12
DAV:  17    -0.994003422979E+03   -0.14325E-05   -0.86213E-06  3555   0.147E-02
   1 F= -.99400342E+03 E0= -.99400342E+03  d E =-.745469E-21  mag=     4.0000
  in kB      -1.44207    -1.96502    -1.60214     0.26239   -14.82253     0.03376
  largest force 298.7 meV/Å
point 13
DAV:  13    -0.994007303464E+03   -0.93880E-06   -0.96330E-06  4050   0.148E-02
   1 F= -.99400730E+03 E0= -.99400730E+03  d E =-.127067E-19  mag=     4.0000
  in kB      -1.50420    -1.71501    -1.48954     0.16137   -14.78519    -0.00723
  largest force 96.9 meV/Å
point 14
DAV:   8    -0.994008268248E+03   -0.51143E-06   -0.71348E-06  4005   0.159E-02
   1 F= -.99400827E+03 E0= -.99400827E+03  d E =-.563426E-20  mag=     4.0000
  in kB      -1.46310    -1.70259    -1.44921     0.10896   -14.80072    -0.01635
  largest force 53.2 meV/Å
point 15
DAV:   8    -0.994008783654E+03   -0.13645E-05   -0.68226E-06  3885   0.162E-02
   1 F= -.99400878E+03 E0= -.99400878E+03  d E =-.465097E-20  mag=     4.0000
  in kB      -1.43448    -1.53447    -1.40912     0.04248   -14.79205    -0.00482
  largest force 16.8 meV/Å
```

The last point's cell, positions and forces are:

```
  volume of cell :     1437.42
      direct lattice vectors                 reciprocal lattice vectors
    -0.010059264  9.240123232 -0.022406155     0.000129155  0.108260625  0.015184169
     9.281947965 -0.007257776 -0.027204292     0.107816651  0.000183978  0.027466644
     4.270220601  2.348103103-16.777910089    -0.000174990 -0.000144876 -0.059666992

 POSITION                                       TOTAL-FORCE (eV/Angst)
 -----------------------------------------------------------------------------------
      6.32176      5.89845    -12.10901        -0.000553     -0.001855     -0.000532
      6.64126      8.24388    -13.77288         0.006784     -0.009345     -0.001318
      8.97591      6.48433    -13.42694         0.001041     -0.001387      0.000721
     11.73348      5.81640    -12.14785         0.000400     -0.000298     -0.000206
     11.47595      8.28230    -13.66389        -0.001159     -0.005654      0.000790
     11.13403      1.89836    -12.36956        -0.001181      0.003316      0.001975
      4.45245     10.54455    -13.81672         0.007097      0.000961      0.000100
      7.56468      1.95462    -13.54896        -0.000012     -0.000278     -0.003382
      7.14900      6.54069    -13.48419        -0.005222      0.015808     -0.002448
     10.90971      6.59514    -13.46798        -0.001482      0.000741     -0.001804
     11.90295     10.23563    -13.69779        -0.000055     -0.000573     -0.000988
      6.26077     10.13606    -14.09368        -0.003741     -0.002873      0.006685
      9.08958      4.82042     -2.52189         0.000754     -0.000843     -0.000681
      2.13127      2.23290     -5.90564        -0.000156      0.001394      0.001527
     11.13405      5.22053    -15.73278        -0.000317      0.000281      0.001622
      4.46042      8.85898     -9.10539         0.000673     -0.000733     -0.000342
      9.09715      9.47586     -2.73581        -0.000042     -0.000055      0.001199
      6.76680      2.22065     -5.84222         0.000244     -0.000071     -0.000965
      6.37011      5.28486    -15.62552        -0.000244     -0.000423      0.001054
      4.46111      4.16243     -9.22119        -0.000033     -0.000203     -0.000051
      4.43410      9.49060     -2.59333         0.000020      0.000006      0.001118
      6.77324      6.83794     -5.97515         0.000205     -0.000082     -0.000447
      6.45251      9.88789    -16.58418        -0.000441     -0.000050     -0.000089
      9.07161      4.14521     -9.19045        -0.000183      0.000109     -0.001212
      4.46699      4.81222     -2.60594        -0.000103      0.000297      0.000562
      2.11482      6.82017     -6.07255         0.000289     -0.000475     -0.000732
     11.03235     10.04500    -16.26319        -0.001281     -0.000549     -0.000795
      9.04164      8.86763     -9.27403         0.000178     -0.000859     -0.001131
      4.42185      9.15185     -5.89589        -0.000732      0.000465      0.000552
      2.13229      7.12721     -2.83835        -0.000185     -0.000162     -0.000672
      8.64928      2.88054    -15.94375        -0.000904      0.000655      0.000488
      9.23114      3.90477    -12.40155        -0.001836      0.000787     -0.000316
     11.44285      1.87642     -9.53561        -0.000268      0.000737      0.001914
      4.44242      4.53943     -5.96381         0.000010      0.000118      0.000582
      6.77393      7.16719     -2.68498         0.000087     -0.000384      0.000932
      8.79288      7.63177    -16.08457        -0.001681     -0.000704      0.002075
      9.03105      9.16962    -12.45487        -0.001666      0.000153     -0.000394
      6.73917      1.91886     -9.01778        -0.000217      0.000423     -0.001049
      9.08915      4.52664     -5.91418        -0.001101      0.000823     -0.001518
      6.77250      2.51763     -2.51364        -0.000412      0.000265     -0.000153
      4.12382      7.68986    -15.91867         0.001742     -0.001423     -0.000295
      4.44591      8.03579    -12.13019         0.000494      0.000417      0.000334
      6.79307      6.43941     -9.45837         0.001385      0.000151     -0.000402
      9.10463      9.14820     -6.01115        -0.000077     -0.000189      0.000436
      2.14443      2.52982     -2.61998         0.000198     -0.000079      0.000542
      4.16143      2.84422    -16.21226         0.001532      0.000773     -0.000484
      4.40825      3.99273    -12.51510         0.002097      0.000378     -0.001606
     11.36717      6.44036     -9.49598         0.000057      0.000488     -0.001197
 -----------------------------------------------------------------------------------
    total drift:                                0.002975     -0.004012      0.004505
```

The levels, in eV, are:

```
on the mesh  k = 0.0000 0.5000 0.0000  spin 1  highest filled 4.7583  lowest empty 5.6613
on the mesh  k = 0.0000 0.0000 0.0000  spin 1  highest filled 4.7434  lowest empty 5.1727
```

The gap is 5.1727 − 4.7583 = 0.4144 eV.

Step 3:

```
point 1
DAV:  28    -0.993148438462E+03   -0.21920E-05   -0.12976E-05  3744   0.202E-02
   1 F= -.99314844E+03 E0= -.99314844E+03  d E =-.111520E-21  mag=     4.0002
  in kB      -1.25776    -1.96169    -1.87724     0.23573   -20.91016     0.05077
  largest force 57.0 meV/Å
point 2
DAV:  11    -0.993151899556E+03   -0.12961E-05   -0.62243E-06  3192   0.214E-02
   1 F= -.99315190E+03 E0= -.99315190E+03  d E =-.200015E-15  mag=     4.0000
  in kB      -1.47182    -1.58029    -1.37681     0.02857   -20.83226    -0.02795
  largest force 26.0 meV/Å
point 3
DAV:   9    -0.993151917549E+03   -0.10367E-05   -0.52199E-06  3208   0.199E-02
   1 F= -.99315192E+03 E0= -.99315192E+03  d E =-.251541E-18  mag=     4.0000
  in kB      -1.45328    -1.54765    -1.37891     0.03042   -20.79954    -0.01642
  largest force 18.7 meV/Å
point 4
DAV:   8    -0.993151989335E+03   -0.48689E-06   -0.71498E-06  3408   0.213E-02
   1 F= -.99315199E+03 E0= -.99315199E+03  d E =-.106484E-19  mag=     4.0000
  in kB      -1.43220    -1.56391    -1.37462     0.03010   -20.79460    -0.02116
  largest force 8.8 meV/Å
```

The last point's cell, positions and forces are:

```
  volume of cell :     1434.48
      direct lattice vectors                 reciprocal lattice vectors
    -0.013014923  9.166546901 -0.022230666     0.000176864  0.109115382  0.009400007
     9.327393542 -0.012464652 -0.030808041     0.107302126  0.000218981  0.027474240
     4.297415297  1.439902773-16.795263866    -0.000197062 -0.000144830 -0.059603434

 POSITION                                       TOTAL-FORCE (eV/Angst)
 -----------------------------------------------------------------------------------
      6.36487      5.17016    -12.07922         0.000195      0.002377     -0.001028
      6.65331      7.47400    -13.77064         0.000845     -0.005081      0.000724
      9.01876      5.75544    -13.41469         0.001330      0.003148      0.001633
     11.78070      5.09654    -12.10985        -0.000681      0.004159     -0.002294
     11.55617      7.52122    -13.66148        -0.001601     -0.007638      0.000622
     11.21320      1.22225    -12.41219         0.000771      0.003588      0.001019
      4.48465      9.78329    -13.85565         0.004608      0.002353     -0.001644
      7.62206      1.22338    -13.61535         0.003159      0.000198     -0.002117
      7.18580      5.78945    -13.46308        -0.000619     -0.001449      0.002724
     10.96406      5.84984    -13.44349         0.000030     -0.003419      0.000106
     11.97659      9.46615    -13.73121        -0.003250      0.000024      0.001256
      6.28858      9.35009    -14.13422        -0.007755     -0.004168      0.000222
      9.13917      4.57795     -2.48955         0.000420     -0.000165      0.000376
      2.14709      1.88869     -5.92769         0.000353      0.000337     -0.000092
     11.19503      4.37760    -15.64517         0.000107      0.001261      0.001483
      4.48700      8.29058     -9.13564         0.000112      0.000169     -0.000546
      9.13813      9.21719     -2.78159         0.000212     -0.000096      0.000073
      6.79746      1.87502     -5.85523         0.000027      0.000374     -0.000816
      6.40645      4.45917    -15.54435        -0.000577     -0.000022      0.002369
      4.47624      3.63387     -9.20668        -0.000013      0.000656     -0.000768
      4.45965      9.22561     -2.64654         0.000589     -0.000070     -0.000204
      6.81305      6.45374     -5.97175         0.000162      0.000332     -0.000230
      6.47979      9.01626    -16.61973         0.000968     -0.000693     -0.001612
      9.12297      3.60314     -9.19380        -0.000050      0.000344     -0.000750
      4.48695      4.58496     -2.58363         0.000208     -0.000509      0.000034
      2.11971      6.43098     -6.06000         0.000366      0.000512     -0.000179
     11.09991      9.17512    -16.31087        -0.000388     -0.000692     -0.000220
      9.07889      8.30375     -9.29510        -0.000045      0.000629     -0.000285
      4.43859      8.74684     -5.92524         0.000102      0.000315     -0.000014
      2.13429      6.87935     -2.83004        -0.000251      0.000900      0.000071
      8.70595      2.05815    -15.98535        -0.000590      0.000477      0.001035
      9.25920      3.19136    -12.42716        -0.000146      0.000464     -0.000431
     11.50437      1.34265     -9.57867        -0.000359      0.000718      0.000904
      4.46883      4.18115     -5.97888         0.000071      0.000449     -0.000228
      6.81693      6.92849     -2.69086         0.000138      0.000385      0.000035
      8.83688      6.74620    -16.10785        -0.002240     -0.002013     -0.002276
      9.08505      8.43044    -12.48802        -0.001108      0.001778      0.000376
      6.76893      1.42130     -9.02113        -0.000664      0.000953     -0.002232
      9.13015      4.15828     -5.92856         0.000365      0.000296      0.000407
      6.79952      2.30022     -2.55289         0.000315     -0.000388      0.000580
      4.14782      6.82567    -15.90986         0.001993      0.000054     -0.002053
      4.47119      7.31065    -12.12228         0.002446      0.000907      0.002031
      6.83552      5.86711     -9.47763        -0.000689     -0.000207     -0.000128
      9.15282      8.74581     -6.03765         0.000162      0.000530     -0.000691
      2.16274      2.30239     -2.69336         0.000191     -0.001226      0.000887
      4.19363      2.04670    -16.26875        -0.000195     -0.000434     -0.000533
      4.40415      3.29796    -12.54319        -0.000265     -0.001502      0.002330
     11.41339      5.86318     -9.51188         0.001240      0.001085      0.000074
 -----------------------------------------------------------------------------------
    total drift:                               -0.004841     -0.008797      0.004150
```

The levels, in eV, are:

```
on the mesh  k = 0.0000 0.5000 0.0000  spin 1  highest filled 4.7819  lowest empty 5.6688
on the mesh  k = 0.0000 0.0000 0.0000  spin 1  highest filled 4.7665  lowest empty 5.1962
```

The gap is 5.1962 − 4.7819 = 0.4143 eV.

Step 4:

```
point 1
DAV:  27    -0.991893166061E+03   -0.23652E-05   -0.16607E-05  3792   0.206E-02
   1 F= -.99189317E+03 E0= -.99189317E+03  d E =-.575217E-15  mag=     4.0002
  in kB       0.66134    -6.35620    -1.78592    -0.26638   -31.84376     0.03890
  largest force 807.3 meV/Å
point 2
DAV:  15    -0.992081794776E+03    0.46652E-06   -0.10622E-05  3432   0.225E-02
   1 F= -.99208179E+03 E0= -.99208179E+03  d E =-.103868E-17  mag=     4.0000
  in kB      -0.98032    -2.06916    -0.40816    -0.05897   -24.10260     0.02136
  largest force 181.5 meV/Å
point 3
DAV:  13    -0.992105977170E+03    0.10608E-05   -0.19568E-05  4536   0.274E-02
   1 F= -.99210598E+03 E0= -.99210598E+03  d E =-.276254E-23  mag=     4.0000
  in kB      -1.60036    -1.47085    -0.97941     0.08737   -22.72482     0.02176
  largest force 120.8 meV/Å
point 4
DAV:  15    -0.992121717623E+03   -0.22546E-05   -0.10751E-05  3256   0.208E-02
   1 F= -.99212172E+03 E0= -.99212172E+03  d E =-.147151E-20  mag=     4.0000
  in kB      -1.84193    -1.38905    -1.96812     0.09498   -21.48000    -0.02454
  largest force 136.5 meV/Å
point 5
DAV:  15    -0.992143406833E+03   -0.15607E-05   -0.11960E-05  3592   0.211E-02
   1 F= -.99214341E+03 E0= -.99214341E+03  d E =-.148417E-14  mag=     4.0000
  in kB      -1.83752    -1.50477    -2.07227     0.01573   -19.26336    -0.02825
  largest force 144.3 meV/Å
point 6
DAV:  15    -0.992169931366E+03   -0.92696E-06   -0.87514E-06  3440   0.199E-02
   1 F= -.99216993E+03 E0= -.99216993E+03  d E =-.691723E-12  mag=     4.0000
  in kB      -1.47437    -1.60515    -1.53684    -0.03430   -16.65990    -0.04200
  largest force 60.5 meV/Å
point 7
DAV:  15    -0.992204108745E+03   -0.98754E-06   -0.98345E-06  3552   0.210E-02
   1 F= -.99220411E+03 E0= -.99220411E+03  d E =-.232910E-12  mag=     4.0000
  in kB      -1.10562    -1.38325    -0.84465    -0.08173   -13.87607    -0.06389
  largest force 118.3 meV/Å
point 8
DAV:  15    -0.992252848643E+03   -0.11979E-05   -0.72062E-06  3392   0.178E-02
   1 F= -.99225285E+03 E0= -.99225285E+03  d E =-.218787E-14  mag=     4.0000
  in kB      -0.90711    -1.15660    -0.35612    -0.05853   -11.08129    -0.05628
  largest force 185.7 meV/Å
point 9
DAV:  15    -0.992333497504E+03   -0.18998E-05   -0.10229E-05  3600   0.199E-02
   1 F= -.99233350E+03 E0= -.99233350E+03  d E =-.294901E-19  mag=     4.0000
  in kB      -0.83951    -0.74618     0.00454    -0.12389    -7.99829    -0.10762
  largest force 234.8 meV/Å
point 10
DAV:  15    -0.992444108340E+03   -0.22838E-05   -0.85112E-06  3504   0.198E-02
   1 F= -.99244411E+03 E0= -.99244411E+03  d E =-.639782E-23  mag=     4.0000
  in kB      -0.87399    -0.63354     0.01532    -0.07248    -5.12825    -0.02001
  largest force 272.2 meV/Å
point 11
DAV:  16    -0.992596341623E+03   -0.11894E-05   -0.60005E-06  3368   0.184E-02
   1 F= -.99259634E+03 E0= -.99259634E+03  d E =-.129910E-19  mag=     4.0000
  in kB      -0.98416    -0.43104    -0.14313    -0.09654    -2.10706    -0.05585
  largest force 253.5 meV/Å
point 12
DAV:  16    -0.992812681936E+03   -0.12863E-05   -0.64618E-06  3448   0.190E-02
   1 F= -.99281268E+03 E0= -.99281268E+03  d E =-.162200E-20  mag=     4.0000
  in kB      -1.13044    -0.15177    -0.46906    -0.11398     1.10173    -0.00118
  largest force 240.8 meV/Å
point 13
DAV:  16    -0.993083364490E+03   -0.17862E-05   -0.78784E-06  3560   0.185E-02
   1 F= -.99308336E+03 E0= -.99308336E+03  d E =-.260145E-15  mag=     4.0000
  in kB      -1.31792     0.02176    -0.96332    -0.08015     4.12511     0.05952
  largest force 231.7 meV/Å
point 14
DAV:  16    -0.993383483785E+03   -0.17917E-05   -0.80370E-06  3560   0.180E-02
   1 F= -.99338348E+03 E0= -.99338348E+03  d E =-.457146E-20  mag=     4.0000
  in kB      -1.50868     0.03641    -1.36975    -0.05387     6.57132     0.09829
  largest force 252.9 meV/Å
point 15
DAV:  15    -0.993630215596E+03   -0.14911E-05   -0.73416E-06  3320   0.214E-02
   1 F= -.99363022E+03 E0= -.99363022E+03  d E =-.158985E-13  mag=     4.0000
  in kB      -1.51931    -0.16350    -1.51322     0.01044     8.08346     0.09582
  largest force 232.6 meV/Å
point 16
DAV:  15    -0.993844252064E+03   -0.27680E-06   -0.13046E-05  3640   0.246E-02
   1 F= -.99384425E+03 E0= -.99384425E+03  d E =-.103291E-11  mag=     4.0000
  in kB      -1.41293    -0.56894    -1.13618     0.06709     9.07246     0.05373
  largest force 173.1 meV/Å
point 17
DAV:  17    -0.994044309915E+03   -0.65176E-06   -0.12085E-05  3784   0.241E-02
   1 F= -.99404431E+03 E0= -.99404431E+03  d E =-.517311E-12  mag=     4.0000
  in kB      -1.56157    -1.01302    -1.41278     0.00788     9.67639     0.14436
  largest force 197.9 meV/Å
point 18
DAV:  19    -0.994212772902E+03   -0.87506E-06   -0.78894E-06  3112   0.212E-02
   1 F= -.99421277E+03 E0= -.99421277E+03  d E =-.787058E-15  mag=     4.0000
  in kB      -1.44283    -1.49060    -1.72010    -0.05442     9.78137     0.10524
  largest force 498.8 meV/Å
```

The last point's cell, positions and forces are:

```
  volume of cell :     1433.72
      direct lattice vectors                 reciprocal lattice vectors
    -0.003202684  9.204313166 -0.022335152     0.000060535  0.108653440  0.003585966
     9.292885858 -0.005093844 -0.002533379     0.107616662  0.000103370  0.027167387
     4.231576302  0.550929849-16.764404500    -0.000016343 -0.000144774 -0.059659078

 POSITION                                       TOTAL-FORCE (eV/Angst)
 -----------------------------------------------------------------------------------
      6.29230      5.17129    -12.16236        -0.059181      0.019527      0.033825
      6.69533      7.66458    -13.74384        -0.150037      0.464036     -0.104700
      8.96493      5.76323    -13.45980         0.083182      0.049459     -0.050371
     11.70885      5.08073    -12.21251        -0.013338      0.030515     -0.082558
     11.40053      7.64651    -13.68239         0.018559      0.029524     -0.002803
     11.14201      1.19091    -12.25546         0.031692     -0.017792     -0.056614
      4.42048      0.64186    -13.79478        -0.083309      0.034857      0.036120
      7.52334      1.38527    -13.47723        -0.053016      0.024271      0.027383
      7.14923      5.89004    -13.50301         0.113923     -0.283000      0.067057
     10.88733      5.92298    -13.52057         0.031890      0.003083     -0.021057
     11.88906      9.58213    -13.64090         0.017220      0.044132      0.058670
      6.27749      9.49852    -14.05787         0.157174     -0.165537      0.050899
      9.13491      2.66929     -2.59125        -0.011859     -0.040104     -0.033807
      2.12608      0.64854     -6.07003        -0.007008     -0.046062      0.019420
     11.10913      4.92192    -15.94512        -0.020386      0.091158      0.013347
      4.44668      7.67067     -9.08483        -0.001977     -0.017722     -0.015167
      9.05705      7.29140     -2.58386         0.005918     -0.059883     -0.020349
      6.75486      0.66269     -5.84452         0.005724     -0.054608     -0.007814
      6.28351      5.00854    -15.80155        -0.021112      0.123488     -0.051102
      4.45729      3.03628     -9.19893         0.003435     -0.014138      0.007178
      4.49758      7.23724     -2.60310        -0.013570     -0.042342      0.009446
      6.77403      5.22674     -5.93644        -0.001159     -0.048170      0.007904
      6.44472      9.56582    -16.56051        -0.037300      0.103155     -0.068721
      9.05240      3.00772     -9.16806        -0.001294     -0.010602     -0.015840
      4.41039      2.70314     -2.53295         0.002405     -0.032674      0.036026
      2.10566      5.25846     -5.88243         0.000970     -0.050547     -0.021318
     10.95513      0.57403    -16.11226        -0.002422      0.056166      0.034874
      9.05254      7.68934     -9.22905         0.007738     -0.013278      0.002936
      4.44251      7.50090     -5.88383         0.005026     -0.050273      0.008928
      2.12063      5.02905     -2.50935        -0.000804     -0.034225     -0.029252
      8.54725      2.70611    -15.88187         0.002756      0.076444     -0.001160
      9.27214      3.18766    -12.32198         0.002694      0.044711      0.003321
     11.44132      0.78459     -9.46353         0.000996     -0.021635      0.012908
      4.41565      2.98382     -5.88778         0.005756     -0.039509     -0.019710
      6.79323      4.95512     -2.56931        -0.016879     -0.027701     -0.036978
      8.79098      7.37813    -15.99717        -0.030113      0.026957      0.007058
      9.01378      8.44332    -12.36457        -0.019298      0.007158      0.018552
      6.72628      0.75420     -8.99671         0.005271     -0.030872      0.008015
      9.11324      2.96138     -5.90648        -0.005951     -0.035070      0.023235
      6.74097      0.39569     -2.57644         0.003763     -0.064903     -0.005381
      4.03051      7.44106    -15.97684         0.014876      0.033160      0.011610
      4.40881      7.26531    -12.18960         0.015620     -0.013670      0.007858
      6.77347      5.33434     -9.45182        -0.004594     -0.007233     -0.005820
      9.08304      7.52110     -5.93440        -0.005878     -0.053217      0.007714
      2.15567      0.38276     -2.84580        -0.005614     -0.091492      0.110268
      4.11954      2.58207    -16.16516        -0.020490      0.084719      0.027990
      4.43619      3.20859    -12.42179         0.041374      0.030886      0.002569
     11.38463      5.34414     -9.43239         0.008630     -0.011150     -0.004590
 -----------------------------------------------------------------------------------
    total drift:                               -0.002285      0.002531      0.000753
```

The levels, in eV, are:

```
on the mesh  k = 0.0000 0.5000 0.0000  spin 1  highest filled 4.8495  lowest empty 5.6819
on the mesh  k = 0.0000 0.0000 0.0000  spin 1  highest filled 4.8478  lowest empty 5.1889
```

The gap is 5.1889 − 4.8495 = 0.3394 eV.

The table follows the longest of each kind of bond that the unstrained crystal has, which are the contacts within 1.2 times an atom's nearest distance and under 1 Å longer than the sum of the covalent radii, or else under 1.1 times that sum, counting only a cation's distances to anions. Together, the steps are:

| strain (%) | stress (GPa) | energy (meV/atom) | volume (Å³/atom) | space group | gap on the mesh (eV) | cell's moment (μB) | largest atom's moment (μB) | longest Ba–N (Å) | longest Ba–Se (Å) | longest V–N (Å) | longest V–Se (Å) |
| --- | --- | --- | --- | --- | --- | --- | --- | --- | --- | --- | --- |
| 0.00 | 0.000 | 0.00 | 29.948 | P1 | 0.472 | 4.00 | 0.83 | 3.469 | 3.558 | 1.992 | 2.678 |
| 5.34 | 0.784 | 3.92 | 29.977 | P1 | 0.436 | 4.00 | 0.85 | 3.429 | 3.618 | 1.993 | 2.687 |
| 10.65 | 1.479 | 14.95 | 29.946 | P1 | 0.414 | 4.00 | 0.96 | 3.560 | 3.795 | 2.000 | 2.716 |
| 15.86 | 2.079 | 32.80 | 29.885 | P1 | 0.414 | 4.00 | 0.97 | 3.617 | 4.009 | 1.991 | 2.740 |
| 21.29 | -0.978 | 10.70 | 29.869 | P1 | 0.339 | 4.00 | 0.89 | 3.484 | 5.579 | 1.997 | 2.671 |

At step 4 the atoms were still moving when the relaxation stopped, with a force of 499 meV/Å, so that row is no relaxed state. In the relaxed steps the other five stresses stay within 0.003 GPa of the unstrained cell's. The first step's rise in stress over its strain is 14.7 GPa, where the elastic tensor, calculated separately, gives 14.5 for a very small one. The work of a step is the mean of stress times volume at its two ends, times its logarithmic strain, summed over the components. Up to step 3 that comes to 32.8 meV per atom, against a rise in energy of 32.8.

The stress was at its highest in the last relaxed step, and the next step did not settle, so that stress, 2.08 GPa at a strain of 15.9%, is only a lower bound on this path's strength.

### All the loads

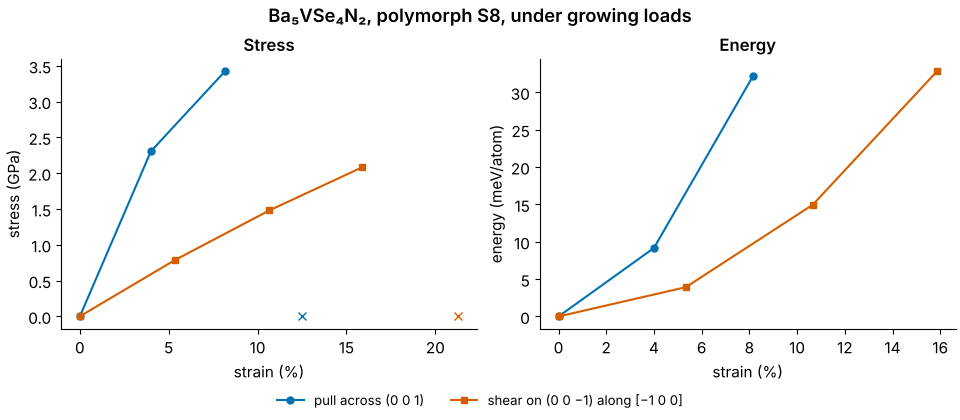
The stress (left) and the energy (right) of polymorph S8 along each load, with the other strains and the atoms relaxed at every step. A curve that ends without a peak gives only a lower bound on its strength. A cross at zero stress marks the strain of a further step, which isn't drawn since its atoms didn't settle.

In the pull across (0 0 1), the atoms were still moving when the last step stopped, with a force of 136 meV/Å. In the shear on (0 0 −1) along [−1 0 0], the atoms were still moving when the last step stopped, with a force of 499 meV/Å. By then one Ba–Se contact had come from 5.40 Å at rest to a bond's 3.13, so the structure may have been changing into another. These strengths are for a perfect crystal at 0 K, with its symmetry kept, and along these loads alone. The weakest direction may be another, and vibrations and flaws would lower them all. Their ranges come from the steps' size alone, and leave out the k-mesh and the functional's error.

